# Simulated properties of Ba2Ge3Br16, polymorph S2

The nominal charges in Ba2Ge3Br16 are Ba +2, Ge +4 and Br -1. A structure search gave the polymorphs and their orderings their names. “The learned potential” is the interatomic potential of that search. Our DFT code, like VASP, is a plane-wave DFT code. These logs supplement a report on the compound, whose other calculations supply the inputs that aren't derived here.

S2, an ordered state, as relaxed in r²SCAN+rVV10 with no U, in fractional coordinates:
P1; a 8.462, b 9.856, c 18.696, α 90.0, β 96.0, γ 90.0
Ba 0.583 0.766 0.035
Ba 0.568 0.266 0.978
Ba 0.068 0.988 0.978
Ba 0.083 0.488 0.035
Ge 0.868 0.856 0.728
Ge 0.283 0.355 0.285
Ge 0.783 0.902 0.285
Ge 0.368 0.402 0.728
Ge 0.820 0.266 0.486
Ge 0.328 0.766 0.526
Br 0.865 0.625 0.729
Br 0.488 0.439 0.228
Br 0.287 0.124 0.283
Br 0.663 0.939 0.785
Br 0.602 0.329 0.791
Br 0.778 0.041 0.074
Br 0.373 0.541 0.939
Br 0.991 0.819 0.229
Br 0.235 0.772 0.094
Br 0.160 0.318 0.783
Br 0.549 0.829 0.222
Br 0.793 0.817 0.398
Br 0.048 0.426 0.223
Br 0.856 0.936 0.614
Br 0.104 0.927 0.791
Br 0.295 0.434 0.400
Br 0.736 0.483 0.094
Br 0.873 0.713 0.939
Br 0.415 0.983 0.919
Br 0.915 0.272 0.919
Br 0.802 0.440 0.406
Br 0.111 0.635 0.542
Br 0.038 0.136 0.471
Br 0.346 0.940 0.607
Br 0.299 0.854 0.413
Br 0.594 0.138 0.471
Br 0.848 0.354 0.600
Br 0.555 0.639 0.541
Br 0.358 0.317 0.614
Br 0.277 0.213 0.074
Br 0.366 0.633 0.730
Br 0.784 0.133 0.283
Ba has 7 Br at 3.22–3.61 Å; Ge has 4 Br at 2.28–2.31 Å.
By those neighbours, the Ba polyhedra share edges with one another and form sheets; no two Ge share an anion. All the bonds between cations and anions together form isolated groups and sheets.

A calculation below may use another cell or other axes, or relax the structure again.

## Charges and bonding of Ba2Ge3Br16 in polymorph S2

It is one ordered structure, in space group P1.

Bader's analysis divides space at the surfaces across which the electron density has no gradient, so that each nucleus has a basin. The basins were found in the density of all electrons, rebuilt from the projector-augmented waves, with the weights of Yu and Trinkle in critic2. The smooth valence density was then added up in them, since a grid can't resolve the cusps at the nuclei.

The cell has 42 atoms, and these vectors in Å, which fix the axes x, y and z and all fractional coordinates: a₁ = (8.4620, 0.0028, -0.0163); a₂ = (-0.0046, 9.8564, -0.0015); a₃ = (-1.9122, -0.0141, 18.5978). The density is that of r²SCAN+rVV10 in VASP at 600 eV, on a 2×2×1 mesh of k-points, and is tabulated on a grid of 128×144×270 points.

```
       N       E                     dE             d eps       ncg     rms          rms(c)
DAV:   1    -0.657165532755E+03   -0.65717E+03   -0.79192E+00  2168   0.130E+01    0.172E+00
DAV:   2    -0.657156933727E+03    0.85990E-02   -0.87259E-01  2760   0.512E+00    0.153E+00
DAV:   3    -0.657149565153E+03    0.73686E-02   -0.99662E-02  2864   0.128E+00    0.107E+00
DAV:   4    -0.657138352555E+03    0.11213E-01   -0.28805E-02  2640   0.800E-01    0.518E-01
DAV:   5    -0.657136847234E+03    0.15053E-02   -0.14590E-02  2728   0.372E-01    0.145E-01
DAV:   6    -0.657136325763E+03    0.52147E-03   -0.33038E-03  2920   0.190E-01    0.500E-02
DAV:   7    -0.657136336234E+03   -0.10471E-04   -0.93435E-04  2488   0.821E-02    0.445E-02
DAV:   8    -0.657136278106E+03    0.58129E-04   -0.85149E-05  1968   0.364E-02    0.270E-02
DAV:   9    -0.657136275452E+03    0.26538E-05   -0.75780E-05  1712   0.299E-02
   1 F= -.65713628E+03 E0= -.65713628E+03  d E =-.114427E-14
```

This is critic2's table, with the atoms in order of atomic number. Volumes are in bohr³, each of 0.14818 Å³. The last column has the valence electrons in each basin, and the columns cp, ncp and mult, which label the sites, aren't used. Nor are Pop and Lap, the sums of the whole density and its Laplacian, which the cusps spoil.

```
* Integrated atomic properties
# Integrable properties 1 to 4
# Id   cp   ncp   Name  Z   mult     Volume            Pop             Lap          electrons
  1    1    1      Ge   32  --   9.13039727E+01  3.00564721E+01  7.87561065E-02  1.24993524E+01
  2    2    2      Ge   32  --   9.12287570E+01  3.27968934E+01 -1.03311891E+00  1.24971841E+01
  3    3    3      Ge   32  --   9.12292327E+01  3.12066857E+01 -5.65572661E-01  1.25008601E+01
  4    4    4      Ge   32  --   9.12072057E+01  3.04884795E+01  1.10565469E+00  1.25009163E+01
  5    5    5      Ge   32  --   8.76850903E+01  3.08326748E+01 -2.05708576E-02  1.24914367E+01
  6    6    6      Ge   32  --   8.77261739E+01  3.18443191E+01  2.70541629E-01  1.24922478E+01
  7    7    7      Br   35  --   2.83186480E+02  3.60750393E+01  5.14642714E-01  7.37264360E+00
  8    8    8      Br   35  --   2.90731017E+02  3.38033747E+01  4.18367957E-02  7.37490329E+00
  9    9    9      Br   35  --   2.82799263E+02  3.38966396E+01  7.73837539E-01  7.37375283E+00
  10   10   10     Br   35  --   2.90732998E+02  3.74023509E+01  7.37107371E-02  7.37502693E+00
  11   11   11     Br   35  --   2.85295675E+02  3.39004605E+01  3.41529512E-02  7.41119043E+00
  12   12   12     Br   35  --   3.07674969E+02  3.53419919E+01  5.48709695E-02  7.77843241E+00
  13   13   13     Br   35  --   3.07664302E+02  3.45538313E+01 -2.60218278E-02  7.77843838E+00
  14   14   14     Br   35  --   2.94458368E+02  5.08579112E+01  7.14742108E-01  7.37572375E+00
  15   15   15     Br   35  --   2.88409147E+02  3.70243096E+01 -1.13418863E+00  7.75650120E+00
  16   16   16     Br   35  --   2.95105723E+02  3.38857073E+01 -2.41875755E-01  7.37615556E+00
  17   17   17     Br   35  --   2.84993609E+02  3.45171584E+01  4.81284536E-01  7.41213821E+00
  18   18   18     Br   35  --   2.82936728E+02  3.37746653E+01 -1.46103744E-01  7.37296926E+00
  19   19   19     Br   35  --   2.82306873E+02  3.47970594E+01  7.20954705E-01  7.40924419E+00
  20   20   20     Br   35  --   2.86023690E+02  3.39444858E+01  2.87318802E-01  7.37813979E+00
  21   21   21     Br   35  --   2.81287429E+02  3.38208879E+01  8.19725480E-01  7.40835444E+00
  22   22   22     Br   35  --   2.85431790E+02  3.41185026E+01 -4.52096835E-03  7.37789586E+00
  23   23   23     Br   35  --   2.88713291E+02  3.42397118E+01 -1.44290132E-02  7.75606369E+00
  24   24   24     Br   35  --   3.07872868E+02  3.42939644E+01 -5.15452916E-01  7.77837045E+00
  25   25   25     Br   35  --   2.88355605E+02  3.47044245E+01 -4.08511045E-01  7.75550434E+00
  26   26   26     Br   35  --   2.88393521E+02  3.89119306E+01 -8.00368032E-02  7.75664337E+00
  27   27   27     Br   35  --   2.81249166E+02  3.37872457E+01  2.07890732E-01  7.37480821E+00
  28   28   28     Br   35  --   2.67874998E+02  3.40193288E+01 -5.36576856E-01  7.37308397E+00
  29   29   29     Br   35  --   2.67723968E+02  3.40411286E+01 -5.17209455E-01  7.37366950E+00
  30   30   30     Br   35  --   2.81725925E+02  3.40166254E+01  2.28133221E-02  7.37432259E+00
  31   31   31     Br   35  --   2.86271236E+02  3.41324186E+01 -2.65076655E-01  7.38344661E+00
  32   32   32     Br   35  --   2.68538962E+02  4.59040185E+01  4.39720665E-01  7.37428189E+00
  33   33   33     Br   35  --   2.85927966E+02  3.48560266E+01 -1.85851410E-01  7.38323514E+00
  34   34   34     Br   35  --   2.69062461E+02  4.65717526E+01 -3.77807241E-02  7.37435347E+00
  35   35   35     Br   35  --   2.82847826E+02  3.58896902E+01  8.48051933E-02  7.37320973E+00
  36   36   36     Br   35  --   3.07617255E+02  3.44363539E+01  4.96218063E-01  7.77829482E+00
  37   37   37     Br   35  --   2.76308650E+02  4.26496255E+01 -1.33412107E+00  7.36817414E+00
  38   38   38     Br   35  --   2.75852026E+02  3.39868878E+01  6.31646925E-01  7.36796871E+00
  39   39   39     Ba   56  --   1.93001272E+02  5.16844130E+01 -6.74775383E-01  8.43519775E+00
  40   40   40     Ba   56  --   1.93034917E+02  5.25647810E+01 -6.28363953E-04  8.43519466E+00
  41   41   41     Ba   56  --   1.92806376E+02  5.32779433E+01  2.23941783E-01  8.43540103E+00
  42   42   42     Ba   56  --   1.92939069E+02  5.15342112E+01 -3.36643390E-01  8.43527077E+00
------------------------------------------------------------------------------------------------
  Sum                            1.04655358E+04  1.55444238E+03 -4.09061118E-11  3.48000002E+02
```

critic2 took 19.0 s, reading the grids included, with 16 threads (Intel(R) Xeon(R) Processor).

The basins hold 348.000 of the cell's 348 valence electrons, and fill 1550.83 of its 1550.83 Å³. An atom's charge is the valence count that the calculation gives it, less the electrons N in its basin. Its radius is that of a sphere of the basin's volume.

| Site | Atoms | Fractional position | Valence | N | Charge (e) | Volume (Å³) | Radius (Å) |
| --- | --- | --- | --- | --- | --- | --- | --- |
| Ba1 | 1 | 0.583 0.766 0.035 | 10 | 8.435 | +1.565 | 28.60 | 1.90 |
| Ba2 | 1 | 0.568 0.266 0.978 | 10 | 8.435 | +1.565 | 28.60 | 1.90 |
| Ba3 | 1 | 0.068 0.988 0.978 | 10 | 8.435 | +1.565 | 28.57 | 1.90 |
| Ba4 | 1 | 0.083 0.488 0.035 | 10 | 8.435 | +1.565 | 28.59 | 1.90 |
| Ge1 | 1 | 0.868 0.856 0.728 | 14 | 12.499 | +1.501 | 13.53 | 1.48 |
| Ge2 | 1 | 0.283 0.355 0.285 | 14 | 12.497 | +1.503 | 13.52 | 1.48 |
| Ge3 | 1 | 0.783 0.902 0.285 | 14 | 12.501 | +1.499 | 13.52 | 1.48 |
| Ge4 | 1 | 0.368 0.402 0.728 | 14 | 12.501 | +1.499 | 13.52 | 1.48 |
| Ge5 | 1 | 0.820 0.266 0.486 | 14 | 12.491 | +1.509 | 12.99 | 1.46 |
| Ge6 | 1 | 0.328 0.766 0.526 | 14 | 12.492 | +1.508 | 13.00 | 1.46 |
| Br1 | 1 | 0.865 0.625 0.729 | 7 | 7.373 | -0.373 | 41.96 | 2.16 |
| Br2 | 1 | 0.488 0.439 0.228 | 7 | 7.375 | -0.375 | 43.08 | 2.17 |
| Br3 | 1 | 0.287 0.124 0.283 | 7 | 7.374 | -0.374 | 41.91 | 2.15 |
| Br4 | 1 | 0.663 0.939 0.785 | 7 | 7.375 | -0.375 | 43.08 | 2.17 |
| Br5 | 1 | 0.602 0.329 0.791 | 7 | 7.411 | -0.411 | 42.28 | 2.16 |
| Br6 | 1 | 0.778 0.041 0.074 | 7 | 7.778 | -0.778 | 45.59 | 2.22 |
| Br7 | 1 | 0.373 0.541 0.939 | 7 | 7.778 | -0.778 | 45.59 | 2.22 |
| Br8 | 1 | 0.991 0.819 0.229 | 7 | 7.376 | -0.376 | 43.63 | 2.18 |
| Br9 | 1 | 0.235 0.772 0.094 | 7 | 7.756 | -0.756 | 42.74 | 2.17 |
| Br10 | 1 | 0.160 0.318 0.783 | 7 | 7.376 | -0.376 | 43.73 | 2.19 |
| Br11 | 1 | 0.549 0.829 0.222 | 7 | 7.412 | -0.412 | 42.23 | 2.16 |
| Br12 | 1 | 0.793 0.817 0.398 | 7 | 7.373 | -0.373 | 41.93 | 2.16 |
| Br13 | 1 | 0.048 0.426 0.223 | 7 | 7.409 | -0.409 | 41.83 | 2.15 |
| Br14 | 1 | 0.856 0.936 0.614 | 7 | 7.378 | -0.378 | 42.38 | 2.16 |
| Br15 | 1 | 0.104 0.927 0.791 | 7 | 7.408 | -0.408 | 41.68 | 2.15 |
| Br16 | 1 | 0.295 0.434 0.400 | 7 | 7.378 | -0.378 | 42.30 | 2.16 |
| Br17 | 1 | 0.736 0.483 0.094 | 7 | 7.756 | -0.756 | 42.78 | 2.17 |
| Br18 | 1 | 0.873 0.713 0.939 | 7 | 7.778 | -0.778 | 45.62 | 2.22 |
| Br19 | 1 | 0.415 0.983 0.919 | 7 | 7.755 | -0.755 | 42.73 | 2.17 |
| Br20 | 1 | 0.915 0.272 0.919 | 7 | 7.757 | -0.757 | 42.74 | 2.17 |
| Br21 | 1 | 0.802 0.440 0.406 | 7 | 7.375 | -0.375 | 41.68 | 2.15 |
| Br22 | 1 | 0.111 0.635 0.542 | 7 | 7.373 | -0.373 | 39.69 | 2.12 |
| Br23 | 1 | 0.038 0.136 0.471 | 7 | 7.374 | -0.374 | 39.67 | 2.12 |
| Br24 | 1 | 0.346 0.940 0.607 | 7 | 7.374 | -0.374 | 41.75 | 2.15 |
| Br25 | 1 | 0.299 0.854 0.413 | 7 | 7.383 | -0.383 | 42.42 | 2.16 |
| Br26 | 1 | 0.594 0.138 0.471 | 7 | 7.374 | -0.374 | 39.79 | 2.12 |
| Br27 | 1 | 0.848 0.354 0.600 | 7 | 7.383 | -0.383 | 42.37 | 2.16 |
| Br28 | 1 | 0.555 0.639 0.541 | 7 | 7.374 | -0.374 | 39.87 | 2.12 |
| Br29 | 1 | 0.358 0.317 0.614 | 7 | 7.373 | -0.373 | 41.91 | 2.15 |
| Br30 | 1 | 0.277 0.213 0.074 | 7 | 7.778 | -0.778 | 45.58 | 2.22 |
| Br31 | 1 | 0.366 0.633 0.730 | 7 | 7.368 | -0.368 | 40.94 | 2.14 |
| Br32 | 1 | 0.784 0.133 0.283 | 7 | 7.368 | -0.368 | 40.88 | 2.14 |

For an error bar the charges were found again in r²SCAN with lighter settings: 500 eV, a 2×1×1 mesh, a grid of 100×120×240 points and no rVV10.

```
* Integrated atomic properties
# Integrable properties 1 to 4
# Id   cp   ncp   Name  Z   mult     Volume            Pop             Lap          electrons
  1    1    1      Ge   32  --   9.16747799E+01  2.97206822E+01 -8.32277773E-01  1.25022681E+01
  2    2    2      Ge   32  --   9.16210640E+01  2.89095909E+01 -3.39529752E-01  1.25015651E+01
  3    3    3      Ge   32  --   9.15580255E+01  2.91183428E+01 -9.64883528E-01  1.25036061E+01
  4    4    4      Ge   32  --   9.15325551E+01  2.99840891E+01 -1.13202005E+00  1.25034173E+01
  5    5    5      Ge   32  --   8.79369062E+01  3.07642235E+01 -5.78555702E-03  1.24950238E+01
  6    6    6      Ge   32  --   8.79856073E+01  2.95646165E+01  1.42714217E-02  1.24960005E+01
  7    7    7      Br   35  --   2.83054113E+02  3.39853994E+01  5.64043692E-01  7.37171769E+00
  8    8    8      Br   35  --   2.90608066E+02  3.44041501E+01 -4.10641642E-01  7.37335267E+00
  9    9    9      Br   35  --   2.82637793E+02  3.47542453E+01  2.25811874E-01  7.37128335E+00
  10   10   10     Br   35  --   2.90580373E+02  3.37720117E+01 -1.61350030E-01  7.37281041E+00
  11   11   11     Br   35  --   2.85200426E+02  3.38637356E+01 -9.37484293E-01  7.41054009E+00
  12   12   12     Br   35  --   3.08049068E+02  3.58558479E+01  8.39786923E-03  7.78222430E+00
  13   13   13     Br   35  --   3.08038835E+02  3.45026047E+01 -2.27840876E-02  7.78224088E+00
  14   14   14     Br   35  --   2.94321404E+02  3.65308879E+01 -1.66537679E-01  7.37480078E+00
  15   15   15     Br   35  --   2.88285053E+02  3.40745458E+01  5.30857018E-01  7.75863122E+00
  16   16   16     Br   35  --   2.94955562E+02  4.36988063E+01 -1.60750240E-01  7.37497078E+00
  17   17   17     Br   35  --   2.84875364E+02  3.39199519E+01 -5.63453932E-01  7.41097419E+00
  18   18   18     Br   35  --   2.83305507E+02  3.39839022E+01 -1.97173346E-01  7.37265853E+00
  19   19   19     Br   35  --   2.82230432E+02  3.39105270E+01 -3.83952419E-01  7.40847121E+00
  20   20   20     Br   35  --   2.86506162E+02  3.37263827E+01 -4.75206569E-02  7.37751017E+00
  21   21   21     Br   35  --   2.81233198E+02  3.38727395E+01 -1.00165537E+00  7.40834051E+00
  22   22   22     Br   35  --   2.85908799E+02  3.39373460E+01  5.66614585E-02  7.37738772E+00
  23   23   23     Br   35  --   2.88590375E+02  3.41711258E+01  6.90488098E-01  7.75824748E+00
  24   24   24     Br   35  --   3.08240594E+02  3.41136524E+01  1.38467662E-01  7.78218021E+00
  25   25   25     Br   35  --   2.88230416E+02  3.41244733E+01  5.68463441E-01  7.75767462E+00
  26   26   26     Br   35  --   2.88270536E+02  3.40734827E+01  1.24455783E+00  7.75880562E+00
  27   27   27     Br   35  --   2.81284821E+02  3.44243169E+01  1.38805867E-01  7.37397669E+00
  28   28   28     Br   35  --   2.67284026E+02  3.95978934E+01  3.53868691E-01  7.37201936E+00
  29   29   29     Br   35  --   2.67125805E+02  3.53027411E+01  1.38339213E-02  7.37246850E+00
  30   30   30     Br   35  --   2.81755894E+02  3.41212033E+01  1.14512693E-01  7.37360518E+00
  31   31   31     Br   35  --   2.86488639E+02  3.40886776E+01  1.10908964E-01  7.38204444E+00
  32   32   32     Br   35  --   2.67957590E+02  3.37546184E+01 -2.69518296E-01  7.37353288E+00
  33   33   33     Br   35  --   2.86146652E+02  3.39467221E+01  3.83831543E-02  7.38255338E+00
  34   34   34     Br   35  --   2.68477137E+02  3.37593742E+01 -2.79601829E-01  7.37385736E+00
  35   35   35     Br   35  --   2.83232664E+02  3.41209886E+01 -1.77974384E-01  7.37312877E+00
  36   36   36     Br   35  --   3.07983456E+02  3.41838203E+01  1.60700634E-01  7.78208895E+00
  37   37   37     Br   35  --   2.76352835E+02  3.41869650E+01  1.26940336E+00  7.36560431E+00
  38   38   38     Br   35  --   2.75905995E+02  3.46587298E+01  1.12367275E+00  7.36560469E+00
  39   39   39     Ba   56  --   1.92581714E+02  5.42015511E+01  2.63144737E-01  8.43063734E+00
  40   40   40     Ba   56  --   1.92614202E+02  6.00663708E+01  2.55049880E-01  8.43062921E+00
  41   41   41     Ba   56  --   1.92391930E+02  5.15450513E+01  1.12421755E-01  8.43084004E+00
  42   42   42     Ba   56  --   1.92521475E+02  5.05659061E+01  5.81680884E-02  8.43070560E+00
------------------------------------------------------------------------------------------------
  Sum                            1.04655358E+04  1.50586229E+03 -1.11749637E-11  3.48000000E+02
```

critic2 took 10.0 s, reading the grids included, with 16 threads (Intel(R) Xeon(R) Processor @ 2.80GHz).

Then they were found with those settings in the hybrid HSE06.

```
       N       E                     dE             d eps       ncg     rms          rms(c)
DAV:   1    -0.168799823123E+03   -0.16880E+03   -0.72322E+00  1000   0.139E+01    0.329E+00
DAV:   2    -0.168867691322E+03   -0.67868E-01   -0.45967E-01  1056   0.277E+00    0.202E+00
DAV:   3    -0.168871059809E+03   -0.33685E-02   -0.49755E-02  1296   0.117E+00    0.165E+00
DAV:   4    -0.168870830214E+03    0.22960E-03   -0.42850E-03   720   0.274E-01    0.123E+00
DAV:   5    -0.168870796506E+03    0.33708E-04   -0.11985E-03   432   0.203E-01    0.920E-01
DAV:   6    -0.168870839676E+03   -0.43170E-04   -0.85736E-04   416   0.229E-01    0.690E-01
DAV:   7    -0.168870920058E+03   -0.80382E-04   -0.87281E-04   416   0.211E-01    0.516E-01
DAV:   8    -0.168871009145E+03   -0.89087E-04   -0.77486E-04   416   0.228E-01    0.387E-01
DAV:   9    -0.168871087205E+03   -0.78060E-04   -0.69390E-04   416   0.200E-01    0.290E-01
DAV:  10    -0.168871151027E+03   -0.63822E-04   -0.57258E-04   416   0.199E-01    0.218E-01
DAV:  11    -0.168871197081E+03   -0.46054E-04   -0.46813E-04   416   0.168E-01    0.164E-01
DAV:  12    -0.168871229560E+03   -0.32479E-04   -0.36826E-04   416   0.161E-01    0.123E-01
DAV:  13    -0.168871250540E+03   -0.20980E-04   -0.29044E-04   416   0.133E-01    0.927E-02
DAV:  14    -0.168871263546E+03   -0.13006E-04   -0.22691E-04   416   0.125E-01
   1 F= -.16887126E+03 E0= -.16887126E+03  d E =-.150319E-12
```

```
* Integrated atomic properties
# Integrable properties 1 to 4
# Id   cp   ncp   Name  Z   mult     Volume            Pop             Lap          electrons
  1    1    1      Ge   32  --   9.02434193E+01  2.96773229E+01 -9.16604280E-01  1.24592840E+01
  2    2    2      Ge   32  --   9.02001259E+01  2.88662951E+01 -4.11180564E-01  1.24586853E+01
  3    3    3      Ge   32  --   9.01362269E+01  2.90754261E+01 -9.44633418E-01  1.24611104E+01
  4    4    4      Ge   32  --   9.01075558E+01  2.99410785E+01 -1.09415747E+00  1.24607930E+01
  5    5    5      Ge   32  --   8.66559156E+01  3.07223802E+01  1.11537813E-03  1.24536140E+01
  6    6    6      Ge   32  --   8.67067046E+01  2.95229860E+01  1.55657167E-02  1.24548104E+01
  7    7    7      Br   35  --   2.83385102E+02  3.39945708E+01  6.42824074E-01  7.38176105E+00
  8    8    8      Br   35  --   2.91064212E+02  3.44139615E+01 -4.97547864E-01  7.38407041E+00
  9    9    9      Br   35  --   2.82972529E+02  3.47634625E+01  2.67317078E-01  7.38142385E+00
  10   10   10     Br   35  --   2.91037686E+02  3.37818247E+01 -2.04886107E-01  7.38353451E+00
  11   11   11     Br   35  --   2.85589833E+02  3.38740664E+01 -9.16467404E-01  7.42163673E+00
  12   12   12     Br   35  --   3.08266655E+02  3.58582781E+01 -1.55675980E-03  7.78215243E+00
  13   13   13     Br   35  --   3.08254135E+02  3.45050347E+01 -4.19993508E-02  7.78215189E+00
  14   14   14     Br   35  --   2.94814706E+02  3.65408804E+01 -1.66685810E-01  7.38576675E+00
  15   15   15     Br   35  --   2.88485389E+02  3.40806895E+01  5.19091272E-01  7.76305575E+00
  16   16   16     Br   35  --   2.95457816E+02  4.37088016E+01 -1.48693009E-01  7.38593662E+00
  17   17   17     Br   35  --   2.85258393E+02  3.39301730E+01 -5.55206316E-01  7.42195862E+00
  18   18   18     Br   35  --   2.83576304E+02  3.39924952E+01 -2.17634394E-01  7.38201039E+00
  19   19   19     Br   35  --   2.82570903E+02  3.39204823E+01 -3.85717325E-01  7.41919129E+00
  20   20   20     Br   35  --   2.86826845E+02  3.37346943E+01 -4.01402993E-02  7.38650338E+00
  21   21   21     Br   35  --   2.81569701E+02  3.38827771E+01 -9.91806093E-01  7.41913246E+00
  22   22   22     Br   35  --   2.86226854E+02  3.39457244E+01  6.69424671E-02  7.38639355E+00
  23   23   23     Br   35  --   2.88803740E+02  3.41773748E+01  7.78399333E-01  7.76276815E+00
  24   24   24     Br   35  --   3.08457472E+02  3.41160848E+01  1.32070229E-01  7.78208512E+00
  25   25   25     Br   35  --   2.88447164E+02  3.41308025E+01  5.82509463E-01  7.76228411E+00
  26   26   26     Br   35  --   2.88467773E+02  3.40796080E+01  1.17007152E+00  7.76317806E+00
  27   27   27     Br   35  --   2.81698782E+02  3.44347035E+01  1.91148908E-01  7.38540994E+00
  28   28   28     Br   35  --   2.67675297E+02  3.96081919E+01  3.50872706E-01  7.38306152E+00
  29   29   29     Br   35  --   2.67516631E+02  3.53129910E+01  1.00691952E-02  7.38348621E+00
  30   30   30     Br   35  --   2.82175440E+02  3.41315149E+01  1.67695240E-01  7.38498475E+00
  31   31   31     Br   35  --   2.86956879E+02  3.40999039E+01  1.02275909E-01  7.39437519E+00
  32   32   32     Br   35  --   2.68338300E+02  3.37648036E+01 -2.70860563E-01  7.38444651E+00
  33   33   33     Br   35  --   2.86609673E+02  3.39579739E+01  1.53107993E-02  7.39486097E+00
  34   34   34     Br   35  --   2.68855781E+02  3.37693779E+01 -2.82611478E-01  7.38462728E+00
  35   35   35     Br   35  --   2.83501372E+02  3.41295418E+01 -1.99037850E-01  7.38245912E+00
  36   36   36     Br   35  --   3.08198992E+02  3.41862294E+01  1.39885264E-01  7.78199529E+00
  37   37   37     Br   35  --   2.76726427E+02  3.41955649E+01  1.22236630E+00  7.37506157E+00
  38   38   38     Br   35  --   2.76280722E+02  3.46673104E+01  1.09161182E+00  7.37505757E+00
  39   39   39     Ba   56  --   1.91908638E+02  5.41987058E+01  2.86917904E-01  8.42615906E+00
  40   40   40     Ba   56  --   1.91941123E+02  6.00636572E+01  3.28523542E-01  8.42614989E+00
  41   41   41     Ba   56  --   1.91719420E+02  5.15422275E+01  1.33482480E-01  8.42635471E+00
  42   42   42     Ba   56  --   1.91849213E+02  5.05631346E+01  7.13597633E-02  8.42621824E+00
------------------------------------------------------------------------------------------------
  Sum                            1.04655358E+04  1.50586311E+03 -1.10638443E-11  3.48000000E+02
```

The error bar is the root of the sum of the squares of the two changes in each element's mean. It covers the settings and the choice between these two functionals, and not the choice of how to divide space.

| Element | First run (e) | Lighter settings (e) | HSE06 (e) | ± |
| --- | --- | --- | --- | --- |
| Ba | +1.565 | +1.569 | +1.574 | 0.006 |
| Ge | +1.503 | +1.500 | +1.542 | 0.042 |
| Br | -0.477 | -0.477 | -0.486 | 0.008 |

Hirshfeld's rule divides space otherwise. It shares the density at each point among the atoms in proportion to their free, neutral densities, and usually gives smaller charges. Here it was applied to the smooth valence density of the first run.

```
* Integrated atomic properties
# Integrable properties 1 to 4
# Id   cp   ncp   Name  Z   mult     Volume            Pop             Lap          electrons
  1    1    1      Ge   32  --   1.93779761E+02  3.12479948E+01  1.61175570E+00  1.36038215E+01
  2    2    2      Ge   32  --   1.93732643E+02  3.39905582E+01  1.59906729E+00  1.36037800E+01
  3    3    3      Ge   32  --   1.91313944E+02  3.23985778E+01  1.61246764E+00  1.36060015E+01
  4    4    4      Ge   32  --   1.91459046E+02  3.16803591E+01  1.61188612E+00  1.36059894E+01
  5    5    5      Ge   32  --   1.78783244E+02  3.20464394E+01  1.66094727E+00  1.36178207E+01
  6    6    6      Ge   32  --   1.79036478E+02  3.30571981E+01  1.65650598E+00  1.36177482E+01
  7    7    7      Br   35  --   2.55607042E+02  3.57648911E+01 -4.27260120E-01  7.08484620E+00
  8    8    8      Br   35  --   2.51741589E+02  3.34656534E+01 -5.15177542E-01  7.05996284E+00
  9    9    9      Br   35  --   2.55197241E+02  3.35846461E+01 -4.23145864E-01  7.08414613E+00
  10   10   10     Br   35  --   2.51724791E+02  3.70639219E+01 -5.20606943E-01  7.05941551E+00
  11   11   11     Br   35  --   2.44740549E+02  3.35157896E+01 -6.56915378E-01  7.04931131E+00
  12   12   12     Br   35  --   2.22443673E+02  3.47575215E+01 -1.29021433E+00  7.20814050E+00
  13   13   13     Br   35  --   2.22438060E+02  3.39693209E+01 -1.29021306E+00  7.20810550E+00
  14   14   14     Br   35  --   2.55296821E+02  5.05216424E+01 -5.20950101E-01  7.06208784E+00
  15   15   15     Br   35  --   2.12424049E+02  3.64547943E+01 -1.26343884E+00  7.20088050E+00
  16   16   16     Br   35  --   2.55818074E+02  3.35493360E+01 -5.13999391E-01  7.06244216E+00
  17   17   17     Br   35  --   2.44502965E+02  3.41320032E+01 -6.57227756E-01  7.04975956E+00
  18   18   18     Br   35  --   2.57438451E+02  3.34732601E+01 -4.04550692E-01  7.09357049E+00
  19   19   19     Br   35  --   2.42219968E+02  3.44129667E+01 -6.52543417E-01  7.04799186E+00
  20   20   20     Br   35  --   2.58223567E+02  3.36398650E+01 -4.19113720E-01  7.09585981E+00
  21   21   21     Br   35  --   2.41428184E+02  3.34367542E+01 -6.55989386E-01  7.04712569E+00
  22   22   22     Br   35  --   2.57726893E+02  3.38136872E+01 -4.16734706E-01  7.09545267E+00
  23   23   23     Br   35  --   2.12467930E+02  3.36702188E+01 -1.26122638E+00  7.20041875E+00
  24   24   24     Br   35  --   2.22684955E+02  3.37096590E+01 -1.28956973E+00  7.20824266E+00
  25   25   25     Br   35  --   2.12226997E+02  3.41351997E+01 -1.26074773E+00  7.20012003E+00
  26   26   26     Br   35  --   2.12478862E+02  3.83424308E+01 -1.26484409E+00  7.20104057E+00
  27   27   27     Br   35  --   2.59735261E+02  3.34840138E+01 -4.07213694E-01  7.09349227E+00
  28   28   28     Br   35  --   2.45262789E+02  3.37189240E+01 -4.07472629E-01  7.09458637E+00
  29   29   29     Br   35  --   2.45123591E+02  3.37404540E+01 -4.08740393E-01  7.09488221E+00
  30   30   30     Br   35  --   2.60126438E+02  3.37141925E+01 -4.05812964E-01  7.09378767E+00
  31   31   31     Br   35  --   2.60854794E+02  3.38267736E+01 -4.18205506E-01  7.09927857E+00
  32   32   32     Br   35  --   2.45688627E+02  4.56026210E+01 -4.14337302E-01  7.09477438E+00
  33   33   33     Br   35  --   2.60637899E+02  3.45507610E+01 -4.18849577E-01  7.09943265E+00
  34   34   34     Br   35  --   2.46152537E+02  4.62705725E+01 -4.13023625E-01  7.09504984E+00
  35   35   35     Br   35  --   2.57341715E+02  3.55883766E+01 -4.05869573E-01  7.09390553E+00
  36   36   36     Br   35  --   2.22473144E+02  3.38520087E+01 -1.28969122E+00  7.20814410E+00
  37   37   37     Br   35  --   2.49853026E+02  4.23361023E+01 -4.38755684E-01  7.07729366E+00
  38   38   38     Br   35  --   2.49455964E+02  3.36731472E+01 -4.35516913E-01  7.07688081E+00
  39   39   39     Ba   56  --   3.86492114E+02  5.29812666E+01  2.95294375E+00  9.70080299E+00
  40   40   40     Ba   56  --   3.86594957E+02  5.38614988E+01  2.95190448E+00  9.70066643E+00
  41   41   41     Ba   56  --   3.86169238E+02  5.45755758E+01  2.95521444E+00  9.70173863E+00
  42   42   42     Ba   56  --   3.86637977E+02  5.28314044E+01  2.95526560E+00  9.70120429E+00
------------------------------------------------------------------------------------------------
  Sum                            1.04655358E+04  1.55444238E+03 -4.47009540E-10  3.48000002E+02
```

critic2 took 34.1 s, reading the grids included, with 16 threads (Intel(R) Xeon(R) Processor).

| Element | Valence | Mean N | Hirshfeld charge (e) | Bader charge (e) |
| --- | --- | --- | --- | --- |
| Ba | 10 | 9.701 | +0.299 | +1.565 |
| Ge | 14 | 13.609 | +0.391 | +1.503 |
| Br | 7 | 7.111 | -0.111 | -0.477 |

The nominal charges are oxidation states that were assumed with the composition, and not calculated, so they need not be this structure's. Against them the mean Bader charges are Ba +1.56 for +2 (78%), Ge +1.50 for +4 (38%) and Br -0.48 for -1 (48%).

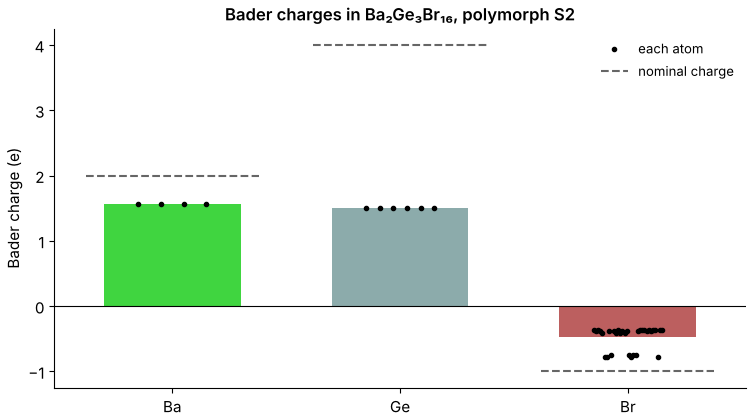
The Bader charge of each atom (dots) and each element's mean (bars), with the assumed nominal charges (dashed).

Neighbours are pairs with no third atom in the sphere that they span, and within 1.2 times either atom's nearest distance, with each distance scaled by the two covalent radii. A contact with under a fifth of the density of the densest one between the same elements is left out, as is one whose line dips twice. Along each pair's straight line the density of all electrons was interpolated, and its least value found. That lies close to the bond critical point of an unbent bond. It is low where closed shells touch, and higher where electrons are shared. Its place divides the distance into two radii.

| Pair | Distance (Å) | In the cell | Least density (e/Å³) | First radius (Å) | Second radius (Å) |
| --- | --- | --- | --- | --- | --- |
| Ge3–Br32 | 2.276 | 1 | 0.688 | 1.00 | 1.27 |
| Ge4–Br31 | 2.276 | 1 | 0.688 | 1.00 | 1.27 |
| Ge1–Br1 | 2.277 | 1 | 0.684 | 1.00 | 1.28 |
| Ge2–Br3 | 2.277 | 1 | 0.685 | 1.00 | 1.28 |
| Ge1–Br14 | 2.279 | 1 | 0.686 | 1.00 | 1.28 |
| Ge2–Br16 | 2.279 | 1 | 0.684 | 1.00 | 1.28 |
| Ge1–Br4 | 2.280 | 1 | 0.686 | 1.00 | 1.28 |
| Ge2–Br2 | 2.280 | 1 | 0.687 | 1.00 | 1.28 |
| Ge4–Br10 | 2.281 | 1 | 0.685 | 1.00 | 1.28 |
| Ge3–Br12 | 2.282 | 1 | 0.680 | 1.00 | 1.28 |
| Ge3–Br8 | 2.282 | 1 | 0.686 | 1.00 | 1.28 |
| Ge4–Br29 | 2.282 | 1 | 0.682 | 1.00 | 1.28 |
| Ge5–Br21 | 2.283 | 1 | 0.679 | 1.00 | 1.28 |
| Ge6–Br24 | 2.283 | 1 | 0.681 | 1.00 | 1.28 |
| Ge5–Br26 | 2.284 | 1 | 0.679 | 1.00 | 1.28 |
| Ge5–Br23 | 2.284 | 1 | 0.679 | 1.00 | 1.28 |
| Ge6–Br22 | 2.284 | 1 | 0.681 | 1.03 | 1.26 |
| Ge6–Br28 | 2.284 | 1 | 0.679 | 1.00 | 1.28 |
| Ge5–Br27 | 2.290 | 1 | 0.672 | 1.01 | 1.28 |
| Ge6–Br25 | 2.290 | 1 | 0.669 | 1.01 | 1.28 |
| Ge1–Br15 | 2.310 | 1 | 0.653 | 1.02 | 1.29 |
| Ge2–Br13 | 2.311 | 1 | 0.652 | 1.02 | 1.29 |
| Ge3–Br11 | 2.312 | 1 | 0.650 | 1.02 | 1.29 |
| Ge4–Br5 | 2.312 | 1 | 0.651 | 1.02 | 1.29 |
| Ba1–Br6 | 3.216 | 1 | 0.153 | 1.58 | 1.64 |
| Ba4–Br30 | 3.216 | 1 | 0.153 | 1.58 | 1.64 |
| Ba2–Br7 | 3.217 | 1 | 0.153 | 1.58 | 1.64 |
| Ba3–Br18 | 3.217 | 1 | 0.153 | 1.58 | 1.64 |
| Ba3–Br20 | 3.223 | 1 | 0.150 | 1.58 | 1.64 |
| Ba4–Br9 | 3.223 | 1 | 0.150 | 1.58 | 1.64 |
| Ba1–Br17 | 3.227 | 1 | 0.148 | 1.58 | 1.65 |
| Ba2–Br30 | 3.227 | 1 | 0.149 | 1.58 | 1.65 |
| Ba2–Br19 | 3.227 | 1 | 0.148 | 1.58 | 1.65 |
| Ba3–Br6 | 3.228 | 1 | 0.149 | 1.58 | 1.65 |
| Ba1–Br18 | 3.229 | 1 | 0.149 | 1.58 | 1.65 |
| Ba4–Br7 | 3.229 | 1 | 0.149 | 1.58 | 1.65 |
| Ba2–Br20 | 3.244 | 1 | 0.144 | 1.59 | 1.65 |
| Ba1–Br9 | 3.245 | 1 | 0.144 | 1.59 | 1.65 |
| Ba4–Br17 | 3.245 | 1 | 0.144 | 1.59 | 1.65 |
| Ba3–Br19 | 3.246 | 1 | 0.144 | 1.59 | 1.66 |
| Ba3–Br30 | 3.255 | 1 | 0.141 | 1.59 | 1.66 |
| Ba3–Br9 | 3.255 | 1 | 0.140 | 1.59 | 1.66 |
| Ba4–Br18 | 3.255 | 1 | 0.141 | 1.59 | 1.66 |
| Ba1–Br7 | 3.256 | 1 | 0.141 | 1.60 | 1.66 |
| Ba4–Br20 | 3.256 | 1 | 0.140 | 1.60 | 1.66 |
| Ba1–Br19 | 3.257 | 1 | 0.139 | 1.60 | 1.66 |
| Ba2–Br6 | 3.257 | 1 | 0.141 | 1.60 | 1.66 |
| Ba2–Br17 | 3.257 | 1 | 0.139 | 1.60 | 1.66 |
| Ba3–Br15 | 3.596 | 1 | 0.067 | 1.76 | 1.83 |
| Ba1–Br11 | 3.597 | 1 | 0.066 | 1.76 | 1.83 |
| Ba2–Br5 | 3.600 | 1 | 0.066 | 1.76 | 1.84 |
| Ba4–Br13 | 3.606 | 1 | 0.065 | 1.77 | 1.84 |

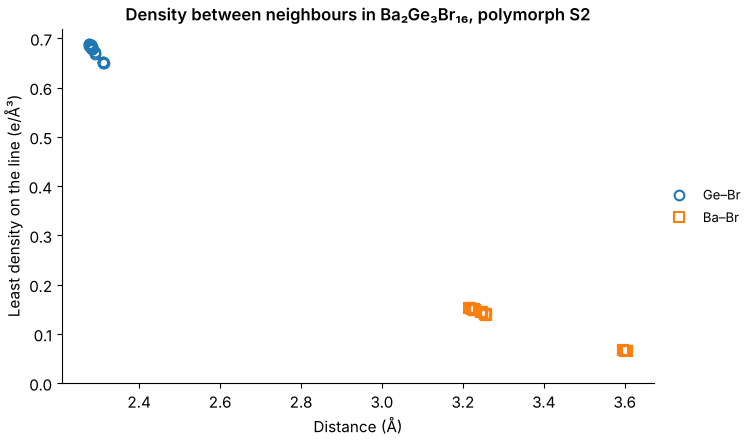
The least electron density on the straight line between each pair of neighbours, against their distance.

This is the density in e/Å³ along the densest contact of each pair of elements, against the share of the way from the first atom to the second.

| Share | Ge–Br, 2.28 Å | Ba–Br, 3.22 Å |
| --- | --- | --- |
| 0.15 | 32.9 | 12.4 |
| 0.20 | 10.6 | 3.35 |
| 0.25 | 3.52 | 1.67 |
| 0.30 | 1.48 | 0.941 |
| 0.35 | 0.886 | 0.507 |
| 0.40 | 0.716 | 0.276 |
| 0.45 | 0.69 | 0.175 |
| 0.50 | 0.727 | 0.154 |
| 0.55 | 0.829 | 0.191 |
| 0.60 | 0.989 | 0.284 |
| 0.65 | 1.22 | 0.452 |
| 0.70 | 1.63 | 0.732 |
| 0.75 | 2.84 | 1.16 |
| 0.80 | 8.12 | 1.97 |
| 0.85 | 31.4 | 6.12 |

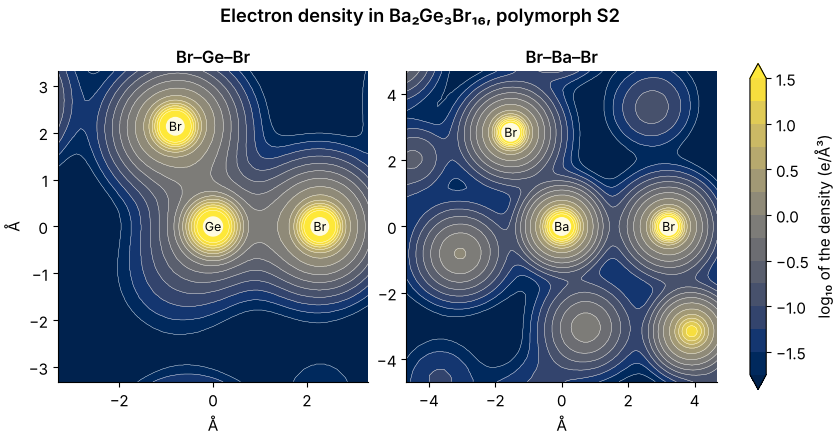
The density of all electrons in planes through Br–Ge–Br and Br–Ba–Br, with contours a quarter of a decade apart. Atoms within 0.35 Å of a plane are labelled.

The electron localisation function, ELF, is near 1 where electrons pair, 0.5 in a uniform gas, and near 0 between closed shells. It was found from the smooth valence orbitals on a grid of 54×60×112 points, so it is only qualitative near a nucleus, and means nothing inside the cores. These are its values along the same lines.

| Share | Ge–Br | Ba–Br |
| --- | --- | --- |
| 0.25 | 0.14 | 0.90 |
| 0.30 | 0.25 | 0.87 |
| 0.35 | 0.34 | 0.73 |
| 0.40 | 0.46 | 0.39 |
| 0.45 | 0.61 | 0.13 |
| 0.50 | 0.74 | 0.12 |
| 0.55 | 0.79 | 0.35 |
| 0.60 | 0.80 | 0.68 |
| 0.65 | 0.78 | 0.82 |
| 0.70 | 0.74 | 0.87 |
| 0.75 | 0.68 | 0.88 |

| Pair | Mean ELF where the density is least |
| --- | --- |
| Ge–Br | 0.59 |
| Ba–Br | 0.09 |

Its maxima above 0.6 that lie over 0.45 Å from every nucleus mark bonding pairs, lone pairs, or the closed outer shell of an anion or a cation. One this close to a heavy atom can lie inside its core. In a void with almost no density the function is unreliable. Those over 0.5 Å beyond the nearest atom's covalent radius aren't listed. This is the highest beside each site.

| Nearest site | ELF | Fractional position | Distance (Å) | Next nearest | Its distance (Å) |
| --- | --- | --- | --- | --- | --- |
| Br8 | 0.92 | 0.019 0.883 0.205 | 0.82 | Ge3 | 2.61 |
| Br13 | 0.92 | 0.981 0.367 0.232 | 0.84 | Ge2 | 2.64 |
| Br15 | 0.92 | 0.167 0.867 0.786 | 0.81 | Ge1 | 2.64 |
| Br10 | 0.92 | 0.130 0.383 0.804 | 0.80 | Ge4 | 2.58 |
| Br5 | 0.92 | 0.611 0.250 0.777 | 0.83 | Ge4 | 2.63 |
| Br4 | 0.92 | 0.630 0.867 0.804 | 0.86 | Ge1 | 2.58 |
| Br2 | 0.92 | 0.500 0.383 0.196 | 0.82 | Ge2 | 2.61 |
| Br11 | 0.92 | 0.537 0.750 0.241 | 0.87 | Ge3 | 2.63 |
| Br3 | 0.92 | 0.259 0.100 0.241 | 0.83 | Ge2 | 2.64 |
| Br32 | 0.92 | 0.741 0.150 0.241 | 0.85 | Ge3 | 2.59 |
| Br31 | 0.92 | 0.426 0.650 0.768 | 0.84 | Ge4 | 2.58 |
| Br26 | 0.92 | 0.593 0.117 0.429 | 0.82 | Ge5 | 2.57 |
| Br1 | 0.92 | 0.907 0.600 0.768 | 0.81 | Ge1 | 2.64 |
| Br22 | 0.92 | 0.130 0.600 0.580 | 0.80 | Ge6 | 2.62 |
| Br23 | 0.92 | 0.037 0.117 0.429 | 0.82 | Ge5 | 2.66 |
| Br12 | 0.92 | 0.704 0.833 0.411 | 0.83 | Ge3 | 2.61 |
| Br28 | 0.92 | 0.556 0.600 0.580 | 0.82 | Ge6 | 2.65 |
| Br16 | 0.92 | 0.204 0.417 0.411 | 0.84 | Ge2 | 2.59 |
| Br24 | 0.92 | 0.444 0.950 0.616 | 0.83 | Ge6 | 2.59 |
| Br21 | 0.92 | 0.704 0.450 0.393 | 0.85 | Ge5 | 2.64 |
| Br29 | 0.92 | 0.444 0.333 0.598 | 0.83 | Ge4 | 2.67 |
| Br14 | 0.92 | 0.944 0.917 0.598 | 0.85 | Ge1 | 2.65 |
| Br27 | 0.92 | 0.852 0.283 0.625 | 0.84 | Ge5 | 2.59 |
| Br25 | 0.92 | 0.204 0.867 0.402 | 0.82 | Ge6 | 2.65 |
| Ba1 | 0.91 | 0.667 0.767 0.062 | 0.84 | Br6 | 2.87 |
| Ba2 | 0.91 | 0.481 0.267 0.955 | 0.81 | Br7 | 2.86 |
| Ba4 | 0.91 | 0.167 0.483 0.062 | 0.83 | Br30 | 2.82 |
| Ba3 | 0.91 | 0.111 0.917 0.964 | 0.84 | Br18 | 2.85 |
| Br30 | 0.90 | 0.296 0.200 0.116 | 0.80 | Br3 | 3.23 |
| Br6 | 0.90 | 0.796 0.067 0.116 | 0.83 | Br32 | 3.20 |
| Br7 | 0.90 | 0.352 0.550 0.893 | 0.87 | Br31 | 3.17 |
| Br18 | 0.90 | 0.852 0.700 0.893 | 0.87 | Br1 | 3.17 |
| Br9 | 0.90 | 0.222 0.800 0.134 | 0.82 | Br8 | 2.79 |
| Br17 | 0.90 | 0.722 0.450 0.134 | 0.83 | Br2 | 2.79 |
| Br19 | 0.90 | 0.407 0.967 0.875 | 0.83 | Br4 | 2.89 |
| Br20 | 0.90 | 0.907 0.283 0.875 | 0.83 | Br10 | 2.90 |

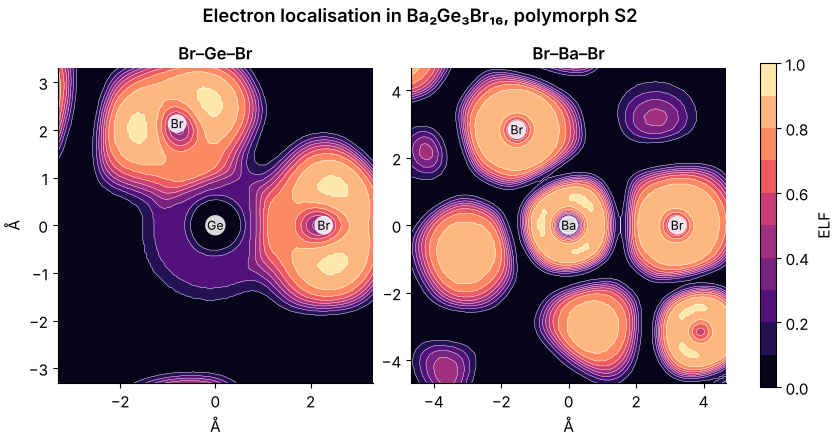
The electron localisation function of the valence electrons in planes through Br–Ge–Br and Br–Ba–Br. Atoms within 0.35 Å of a plane are labelled, and values inside their cores mean nothing. Any specks or ragged edges where the density is low are numerical noise.

VASP averages an electron's electrostatic energy in the smooth density over a small sphere round each nucleus. Between atoms of one element, a lower energy tends to bind the core electrons more tightly. It isn't a core level, which also feels exchange and correlation, and the true shape of the atom's own shells inside its sphere. So calculated core levels can split by more or less. These are VASP's values in eV, with the atoms in order of atomic number.

```
 average (electrostatic) potential at core
       1 -40.6969       2 -40.6988       3 -40.7002       4 -40.6977       5 -40.7234
       6 -40.7227       7 -70.2224       8 -70.2777       9 -70.2295      10 -70.2804
      11 -70.4344      12 -68.8785      13 -68.8783      14 -70.2832      15 -69.0916
      16 -70.2802      17 -70.4321      18 -70.2505      19 -70.4284      20 -70.2438
      21 -70.4365      22 -70.2484      23 -69.0992      24 -68.8756      25 -69.1004
      26 -69.0901      27 -70.2639      28 -70.2659      29 -70.2639      30 -70.2605
      31 -70.2840      32 -70.2636      33 -70.2815      34 -70.2597      35 -70.2466
      36 -68.8775      37 -70.2278      38 -70.2343      39 -91.8839      40 -91.8835
      41 -91.8775      42 -91.8779
```

| Site | Energy at the core (eV) | Below the element's mean (eV) | Madelung potential of the Bader charges (V) | Of the nominal charges (V) |
| --- | --- | --- | --- | --- |
| Ba1 | -91.884 | 0.00 | -9.86 | -14.21 |
| Ba2 | -91.883 | 0.00 | -9.86 | -14.21 |
| Ba3 | -91.877 | 0.00 | -9.86 | -14.21 |
| Ba4 | -91.878 | 0.00 | -9.86 | -14.21 |
| Ge1 | -40.697 | -0.01 | -10.87 | -27.89 |
| Ge2 | -40.699 | -0.01 | -10.88 | -27.88 |
| Ge3 | -40.700 | -0.01 | -10.89 | -27.99 |
| Ge4 | -40.698 | -0.01 | -10.90 | -28.00 |
| Ge5 | -40.723 | +0.02 | -10.84 | -27.63 |
| Ge6 | -40.723 | +0.02 | -10.83 | -27.64 |
| Br1 | -70.222 | +0.26 | +3.50 | +10.73 |
| Br2 | -70.278 | +0.32 | +3.57 | +10.35 |
| Br3 | -70.230 | +0.27 | +3.52 | +10.74 |
| Br4 | -70.280 | +0.32 | +3.57 | +10.36 |
| Br5 | -70.434 | +0.47 | +4.03 | +10.38 |
| Br6 | -68.879 | -1.08 | +6.63 | +7.41 |
| Br7 | -68.878 | -1.08 | +6.63 | +7.41 |
| Br8 | -70.283 | +0.32 | +3.45 | +10.08 |
| Br9 | -69.092 | -0.87 | +5.96 | +5.90 |
| Br10 | -70.280 | +0.32 | +3.46 | +10.09 |
| Br11 | -70.432 | +0.47 | +4.04 | +10.37 |
| Br12 | -70.251 | +0.29 | +3.81 | +11.30 |
| Br13 | -70.428 | +0.47 | +4.13 | +10.64 |
| Br14 | -70.244 | +0.28 | +4.24 | +12.36 |
| Br15 | -70.436 | +0.47 | +4.13 | +10.64 |
| Br16 | -70.248 | +0.29 | +4.25 | +12.37 |
| Br17 | -69.099 | -0.86 | +5.97 | +5.95 |
| Br18 | -68.876 | -1.09 | +6.62 | +7.38 |
| Br19 | -69.100 | -0.86 | +5.97 | +5.94 |
| Br20 | -69.090 | -0.87 | +5.96 | +5.92 |
| Br21 | -70.264 | +0.30 | +3.79 | +11.18 |
| Br22 | -70.266 | +0.30 | +4.04 | +11.88 |
| Br23 | -70.264 | +0.30 | +4.05 | +11.89 |
| Br24 | -70.260 | +0.30 | +3.78 | +11.19 |
| Br25 | -70.284 | +0.32 | +3.66 | +10.77 |
| Br26 | -70.264 | +0.30 | +4.04 | +11.88 |
| Br27 | -70.281 | +0.32 | +3.66 | +10.76 |
| Br28 | -70.260 | +0.30 | +4.03 | +11.85 |
| Br29 | -70.247 | +0.28 | +3.81 | +11.30 |
| Br30 | -68.877 | -1.08 | +6.62 | +7.39 |
| Br31 | -70.228 | +0.27 | +4.00 | +12.08 |
| Br32 | -70.234 | +0.27 | +4.01 | +12.11 |

The Madelung potentials are Ewald sums over point charges at the other nuclei. A higher one binds electrons more tightly, but it leaves out the atom's own charge and the shapes of its neighbours, so it need not follow small shifts. Their energy, E = ½ Σ qV, is -2.78 eV per atom with the Bader charges and -13.12 with the nominal ones.

## Thermal expansion and heat capacity of polymorph S2

The phonons here are calculated in the learned interatomic potential that was used for the structure search.

A harmonic crystal doesn't expand. A real one does because its frequencies change with strain, so that straining it can lower the phonons' free energy at the cost of some elastic energy. Two routes are taken. The first expands to first order about the static structure, which gives every direction. The second finds the least of the free energy over several volumes, which also gives the bulk modulus against temperature, but it keeps the static shape of the cell at each volume. Neither includes the change of frequency that the phonons' own amplitudes bring.

### Polymorph S2

The structure (P1, 42 atoms) was taken from DFT and relaxed again in the learned potential, since phonons need a structure at rest in the forces that are used. Its volume went from 36.925 to 36.625 Å³ per atom, a change of −0.8%, and the furthest that an atom moved within the cell was 0.074 Å. The conventional cell is then a = 8.468, b = 9.821 and c = 18.591 Å, with α = 90.0°, β = 95.8° and γ = 90.0°.

The force constants come from moving each of the 42 atoms of the primitive cell by ±0.02 Å along three axes, in a supercell of 1176 atoms whose shortest repeat is 38.2 Å. On a mesh of 10×8×4 wave vectors, which avoids Γ, the frequencies reach 10.50 THz and average 3.52 THz. The lowest is 0.08 THz, so none is imaginary.

The mesh's modes are spread as follows, per atom of the crystal. Each mode is divided among the elements by their shares of its kinetic energy.

| Frequency (THz) | All | Ge | Br | Ba |
| --- | --- | --- | --- | --- |
| 0.00 to 0.35 | 0.0193 | 0.0024 | 0.0144 | 0.0025 |
| 0.35 to 0.70 | 0.2012 | 0.0212 | 0.1614 | 0.0186 |
| 0.70 to 1.05 | 0.3671 | 0.0281 | 0.3079 | 0.0311 |
| 1.05 to 1.40 | 0.3314 | 0.0231 | 0.2729 | 0.0353 |
| 1.40 to 1.75 | 0.1475 | 0.0080 | 0.1159 | 0.0235 |
| 1.75 to 2.10 | 0.0594 | 0.0003 | 0.0376 | 0.0214 |
| 2.10 to 2.45 | 0.1159 | 0.0004 | 0.1095 | 0.0061 |
| 2.45 to 2.80 | 0.3057 | 0.0018 | 0.2996 | 0.0043 |
| 2.80 to 3.15 | 0.1216 | 0.0012 | 0.1102 | 0.0102 |
| 3.15 to 3.50 | 0.4641 | 0.0639 | 0.3670 | 0.0331 |
| 3.50 to 3.85 | 0.2061 | 0.0154 | 0.1407 | 0.0499 |
| 3.85 to 4.20 | 0.0653 | 0.0004 | 0.0279 | 0.0370 |
| 4.20 to 4.55 | 0.0240 | 0.0001 | 0.0115 | 0.0123 |
| 7.00 to 7.35 | 0.1429 | 0.0002 | 0.1427 | 0.0000 |
| 9.45 to 9.80 | 0.0952 | 0.0574 | 0.0378 | 0.0001 |
| 9.80 to 10.15 | 0.1750 | 0.1067 | 0.0683 | 0.0000 |
| 10.15 to 10.50 | 0.1583 | 0.0981 | 0.0602 | 0.0000 |

#### Heat capacity and entropy

With x = hν/kT, a mode adds k·x²eˣ/(eˣ − 1)² to the heat capacity, k[x/(eˣ − 1) − ln(1 − e⁻ˣ)] to the entropy, and hν/2 + kT ln(1 − e⁻ˣ) to the free energy. These are averaged over the mesh, and given per atom. The mean square frequency is 21.61 THz², which corresponds to a Debye temperature of (h/k)·√(5⟨ν²⟩/3) = 288 K.

| T (K) | Free energy (meV) | Energy (meV) | Entropy (k) | Cv (k) | Cv (J/(g K)) |
| --- | --- | --- | --- | --- | --- |
| 0 | 21.86 | 21.86 | 0.0000 | 0.0000 | 0.0000 |
| 30 | 21.05 | 23.19 | 0.8285 | 1.1265 | 0.1111 |
| 40 | 20.17 | 24.30 | 1.1976 | 1.4423 | 0.1422 |
| 50 | 18.99 | 25.65 | 1.5469 | 1.6859 | 0.1662 |
| 75 | 14.81 | 29.75 | 2.3128 | 2.0802 | 0.2051 |
| 100 | 9.12 | 34.51 | 2.9465 | 2.3200 | 0.2287 |
| 125 | 2.18 | 39.70 | 3.4828 | 2.4833 | 0.2448 |
| 150 | −5.83 | 45.18 | 3.9464 | 2.5989 | 0.2562 |
| 200 | −24.56 | 56.72 | 4.7160 | 2.7437 | 0.2705 |
| 250 | −46.26 | 68.73 | 5.3377 | 2.8248 | 0.2785 |
| 300 | −70.41 | 81.01 | 5.8574 | 2.8735 | 0.2833 |
| 350 | −96.63 | 93.47 | 6.3029 | 2.9048 | 0.2864 |
| 400 | −124.65 | 106.03 | 6.6922 | 2.9259 | 0.2885 |
| 450 | −154.24 | 118.67 | 7.0378 | 2.9408 | 0.2899 |
| 500 | −185.24 | 131.37 | 7.3482 | 2.9516 | 0.2910 |
| 600 | −250.96 | 156.87 | 7.8877 | 2.9659 | 0.2924 |
| 700 | −320.95 | 182.47 | 8.3456 | 2.9747 | 0.2933 |
| 800 | −394.62 | 208.13 | 8.7433 | 2.9805 | 0.2938 |
| 900 | −471.51 | 233.83 | 9.0946 | 2.9845 | 0.2942 |
| 1000 | −551.26 | 259.56 | 9.4092 | 2.9874 | 0.2945 |

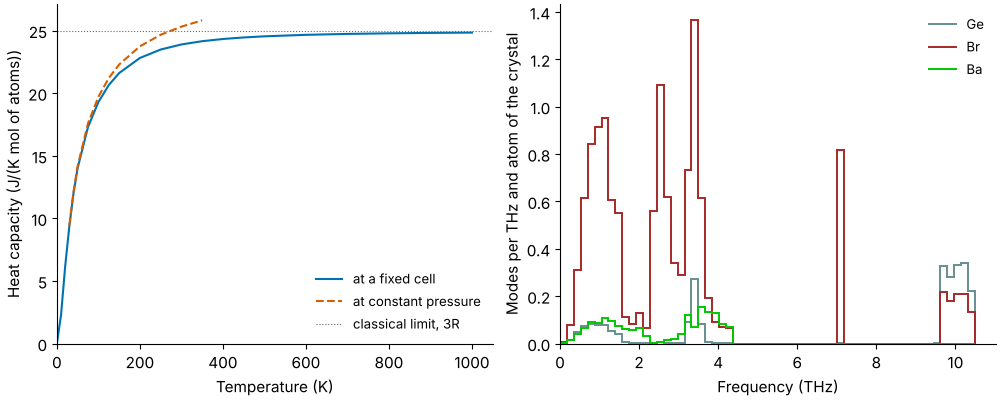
The lattice's heat capacity in S2 (left), and the density of the phonons from which it comes, divided among the elements by their shares of each mode's kinetic energy (right). The curve at constant pressure ends before the strain from warming passes 1.7% in the mean or 3% in one direction.

#### Stiffness

The cell was strained by ±0.6% in each of the six Voigt directions, with shears as engineering strains, and its atoms were relaxed each time. x, y and z are the Cartesian axes in which the conventional cell's unit vectors are a = (1.000, 0.000, 0.000), b = (0.000, 1.000, 0.000), c = (−0.101, 0.000, 0.995). Stresses are in GPa, and positive in tension.

| Strain | xx | yy | zz | yz | xz | xy | Energy (meV/atom) | Largest shift (Å) |
| --- | --- | --- | --- | --- | --- | --- | --- | --- |
| +xx | 0.089 | 0.034 | 0.038 | 0.000 | −0.004 | 0.000 | 0.063 | 0.017 |
| −xx | −0.091 | −0.036 | −0.040 | 0.000 | 0.005 | 0.000 | 0.064 | 0.017 |
| +yy | 0.034 | 0.100 | 0.036 | 0.000 | −0.002 | 0.000 | 0.069 | 0.020 |
| −yy | −0.036 | −0.107 | −0.039 | 0.000 | 0.002 | 0.000 | 0.072 | 0.021 |
| +zz | 0.037 | 0.036 | 0.069 | 0.000 | 0.004 | 0.000 | 0.050 | 0.025 |
| −zz | −0.041 | −0.039 | −0.076 | 0.000 | −0.004 | 0.000 | 0.053 | 0.024 |
| +yz | 0.000 | −0.001 | 0.000 | 0.017 | 0.000 | −0.002 | 0.014 | 0.016 |
| −yz | 0.000 | −0.001 | 0.000 | −0.017 | 0.000 | 0.002 | 0.014 | 0.016 |
| +xz | −0.005 | −0.003 | 0.003 | 0.000 | 0.031 | 0.000 | 0.024 | 0.020 |
| −xz | 0.003 | 0.002 | −0.005 | 0.000 | −0.032 | 0.000 | 0.024 | 0.021 |
| +xy | 0.000 | 0.000 | 0.000 | −0.002 | 0.000 | 0.028 | 0.021 | 0.012 |
| −xy | 0.000 | 0.000 | 0.000 | 0.002 | 0.000 | −0.028 | 0.022 | 0.012 |

Each column of the stiffness is the difference between two such stresses over 0.012. So C₁₁ = (0.089 − (−0.091))/0.012 = 15.0 GPa. Making the matrix symmetric and giving it the relaxed structure's symmetry changes no entry by more than 0.1 GPa.

| C (GPa) | xx | yy | zz | yz | xz | xy |
| --- | --- | --- | --- | --- | --- | --- |
| xx | 15.0 | 5.8 | 6.5 | 0.0 | −0.7 | 0.0 |
| yy | 5.8 | 17.3 | 6.3 | 0.0 | −0.4 | 0.0 |
| zz | 6.5 | 6.3 | 12.0 | 0.0 | 0.7 | 0.0 |
| yz | 0.0 | 0.0 | 0.0 | 2.9 | 0.0 | −0.4 |
| xz | −0.7 | −0.4 | 0.7 | 0.0 | 5.3 | 0.0 |
| xy | 0.0 | 0.0 | 0.0 | −0.4 | 0.0 | 4.7 |

Its least eigenvalue is 2.8 GPa, so it resists every strain. Its inverse is the compliance S, and one over the sum of S's upper left nine entries is the static bulk modulus under even pressure, 8.9 GPa.

#### Grüneisen parameters

The force constants were calculated again in each of the twelve strained cells. A mode with eigenvector e and angular frequency ω then has γᵢ = −⟨e|∂D/∂εᵢ|e⟩/(2ω²) = −∂ln ω/∂εᵢ, where D is the dynamical matrix, and its volume parameter is the mean of γ along x, y and z. The optical modes at Γ are these. Each tensor is given the relaxed structure's symmetry, since a supercell can have less. Modes within 0.005 THz share their mean. No separate long-range electric term is added to the phonons, so the splitting of longitudinal from transverse optical modes is missing at Γ and rough near it.

| Mode | THz | Mostly | γ xx | γ yy | γ zz | γ volume |
| --- | --- | --- | --- | --- | --- | --- |
| 4 | 0.33 | Br 68% | −0.13 | 1.45 | 0.72 | 0.68 |
| 5 | 0.49 | Br 80% | 7.56 | 0.10 | 4.94 | 4.20 |
| 6 | 0.59 | Br 82% | 1.82 | 1.12 | 2.79 | 1.91 |
| 7 | 0.62 | Br 77% | 2.57 | 0.36 | 1.65 | 1.53 |
| 8 | 0.65 | Br 77% | 2.69 | 1.28 | 2.23 | 2.07 |
| 9 | 0.69 | Br 77% | 1.96 | 2.64 | 0.94 | 1.85 |
| 10 | 0.71 | Br 81% | 4.13 | 4.30 | 1.87 | 3.43 |
| 11 | 0.72 | Br 95% | 2.60 | 4.01 | 0.89 | 2.50 |
| 12 | 0.72 | Br 91% | 3.55 | 2.84 | 0.91 | 2.43 |
| 13 | 0.76 | Br 88% | 3.62 | 4.18 | 2.53 | 3.44 |
| 14 | 0.77 | Br 79% | 3.94 | 2.60 | 2.57 | 3.04 |
| 15 | 0.80 | Br 87% | 2.66 | 1.62 | 3.52 | 2.60 |
| 16 | 0.84 | Br 86% | 3.36 | 2.88 | 2.57 | 2.93 |
| 17 | 0.85 | Br 87% | 3.36 | 2.88 | 2.57 | 2.93 |
| 18 | 0.89 | Br 88% | 3.23 | 2.70 | 3.42 | 3.12 |
| 19 | 0.89 | Br 94% | 5.54 | 1.15 | 0.81 | 2.50 |
| 20 | 0.95 | Br 90% | 3.89 | 2.76 | 1.43 | 2.69 |
| 21 | 0.96 | Br 79% | 3.03 | 2.13 | 3.26 | 2.81 |
| 22 | 0.99 | Br 92% | 3.51 | 4.66 | 3.01 | 3.73 |
| 23 | 1.00 | Br 67% | 1.66 | 2.28 | 3.32 | 2.42 |
| 24 | 1.02 | Br 83% | 2.41 | 3.13 | 3.31 | 2.95 |
| 25 | 1.05 | Br 84% | 3.38 | 3.29 | 3.31 | 3.33 |
| 26 | 1.06 | Br 85% | 2.64 | 2.95 | 3.39 | 3.00 |
| 27 | 1.07 | Br 80% | 2.64 | 2.95 | 3.39 | 3.00 |
| 28 | 1.11 | Br 82% | 4.72 | 2.48 | 2.12 | 3.11 |
| 29 | 1.13 | Br 90% | 2.51 | 2.87 | 3.89 | 3.09 |
| 30 | 1.13 | Br 85% | 1.91 | 2.96 | 2.82 | 2.56 |
| 31 | 1.16 | Br 87% | 1.04 | 2.68 | 4.03 | 2.58 |
| 32 | 1.18 | Br 91% | 2.83 | 2.03 | 3.07 | 2.65 |
| 33 | 1.20 | Br 77% | 1.07 | 2.40 | 3.35 | 2.28 |
| 34 | 1.24 | Br 68% | 1.70 | 1.40 | 2.31 | 1.80 |
| 35 | 1.24 | Br 81% | 1.70 | 1.40 | 2.31 | 1.80 |
| 36 | 1.28 | Br 83% | 1.21 | 3.57 | 2.85 | 2.54 |
| 37 | 1.30 | Br 80% | 0.93 | 3.88 | 3.94 | 2.91 |
| 38 | 1.37 | Br 82% | 1.89 | 4.10 | 2.98 | 2.99 |
| 39 | 1.39 | Br 89% | 2.03 | 4.13 | 4.66 | 3.61 |
| 40 | 1.44 | Br 96% | 2.95 | 3.38 | 6.31 | 4.21 |
| 41 | 1.51 | Br 79% | 2.01 | 4.50 | 4.35 | 3.62 |
| 42 | 1.52 | Br 93% | 1.74 | 4.54 | 4.48 | 3.59 |
| 43 | 1.59 | Br 90% | 2.27 | 4.88 | 4.29 | 3.81 |
| 44 | 1.75 | Br 52% | 0.64 | 0.41 | 0.62 | 0.56 |
| 45 | 1.80 | Ba 52% | 0.46 | 0.28 | 0.76 | 0.50 |
| 46 | 1.94 | Br 68% | 1.09 | 0.15 | 0.72 | 0.65 |
| 47 | 2.05 | Br 65% | 0.73 | 0.09 | 0.93 | 0.58 |
| 48 | 2.12 | Br 67% | 0.95 | 0.70 | 0.77 | 0.81 |
| 49 | 2.30 | Br 99% | 0.03 | 0.01 | 0.35 | 0.13 |
| 50 | 2.34 | Br 99% | 0.14 | −0.09 | 0.51 | 0.19 |
| 51 | 2.43 | Br 99% | 0.48 | 0.69 | 0.57 | 0.58 |
| 52 | 2.44 | Br 99% | 0.48 | 0.69 | 0.57 | 0.58 |
| 53 | 2.46 | Br 99% | 0.66 | 0.81 | 0.35 | 0.61 |
| 54 | 2.48 | Br 99% | 0.65 | 0.75 | 0.77 | 0.73 |
| 55 | 2.49 | Br 99% | 0.65 | 0.75 | 0.77 | 0.73 |
| 56 | 2.51 | Br 98% | 0.75 | 0.91 | 0.69 | 0.78 |
| 57 | 2.53 | Br 100% | 0.83 | 0.96 | 0.91 | 0.90 |
| 58 | 2.54 | Br 99% | 0.83 | 0.96 | 0.91 | 0.90 |
| 59 | 2.56 | Br 98% | 1.20 | 0.85 | 0.90 | 0.98 |
| 60 | 2.57 | Br 99% | 0.58 | 0.94 | 0.95 | 0.82 |
| 61 | 2.61 | Br 96% | 0.89 | 1.41 | 0.90 | 1.07 |
| 62 | 2.62 | Br 99% | 0.49 | 0.96 | 1.17 | 0.88 |
| 63 | 2.66 | Br 98% | 0.61 | 1.16 | 1.26 | 1.01 |
| 64 | 2.67 | Br 99% | 0.84 | 1.08 | 0.56 | 0.83 |
| 65 | 2.76 | Br 95% | 1.18 | 0.01 | 0.52 | 0.57 |
| 66 | 2.86 | Br 95% | 1.04 | −0.02 | 0.74 | 0.59 |
| 67 | 2.87 | Br 96% | 0.32 | 0.50 | 0.57 | 0.46 |
| 68 | 2.97 | Br 91% | 1.29 | 0.89 | 0.53 | 0.90 |
| 69 | 3.03 | Br 95% | 0.61 | −0.11 | 0.73 | 0.41 |
| 70 | 3.12 | Br 70% | 1.27 | 1.28 | 0.57 | 1.04 |
| 71 | 3.16 | Br 70% | 1.17 | 1.10 | 0.57 | 0.95 |
| 72 | 3.21 | Br 80% | 0.87 | 0.86 | 0.44 | 0.72 |
| 73 | 3.26 | Br 88% | 0.45 | 0.57 | 0.34 | 0.45 |
| 74 | 3.29 | Br 81% | 0.15 | 0.08 | 0.16 | 0.13 |
| 75 | 3.30 | Br 88% | 0.37 | 0.72 | 0.40 | 0.50 |
| 76 | 3.31 | Br 81% | 0.06 | 0.12 | 0.02 | 0.06 |
| 77 | 3.32 | Br 80% | 0.22 | 0.20 | 0.10 | 0.17 |
| 78 | 3.33 | Br 81% | 0.22 | 0.20 | 0.10 | 0.17 |
| 79 | 3.34 | Br 81% | 0.21 | 0.20 | 0.05 | 0.15 |
| 80 | 3.35 | Br 78% | 0.37 | 0.05 | 0.20 | 0.21 |
| 81 | 3.36 | Br 81% | 0.28 | 0.23 | 0.20 | 0.24 |
| 82 | 3.37 | Br 78% | 0.27 | 0.41 | 0.28 | 0.32 |
| 83 | 3.40 | Br 77% | 0.31 | 0.39 | 0.29 | 0.33 |
| 84 | 3.40 | Br 80% | 0.37 | 0.24 | 0.44 | 0.35 |
| 85 | 3.42 | Br 77% | 0.50 | 0.48 | 0.43 | 0.47 |
| 86 | 3.43 | Br 81% | 0.22 | 0.33 | 0.27 | 0.27 |
| 87 | 3.44 | Br 78% | 0.22 | 0.33 | 0.27 | 0.27 |
| 88 | 3.45 | Br 75% | 0.25 | 0.69 | 0.53 | 0.49 |
| 89 | 3.47 | Br 76% | 0.44 | 0.61 | 0.46 | 0.50 |
| 90 | 3.53 | Br 79% | 0.46 | 0.50 | 0.38 | 0.45 |
| 91 | 3.54 | Br 79% | 0.35 | 0.81 | 0.47 | 0.54 |
| 92 | 3.54 | Br 82% | 0.55 | 0.53 | 0.51 | 0.53 |
| 93 | 3.56 | Br 72% | 0.93 | 0.76 | 0.63 | 0.77 |
| 94 | 3.59 | Br 61% | 1.06 | 0.76 | 0.62 | 0.81 |
| 95 | 3.59 | Br 71% | 1.06 | 0.76 | 0.62 | 0.81 |
| 96 | 3.63 | Br 65% | 0.38 | 0.89 | 0.70 | 0.66 |
| 97 | 3.72 | Br 58% | 1.22 | 0.44 | 0.58 | 0.74 |
| 98 | 3.73 | Br 57% | 1.58 | 0.41 | 0.63 | 0.87 |
| 99 | 3.85 | Br 57% | 1.02 | 0.84 | 0.34 | 0.73 |
| 100 | 3.92 | Ba 54% | 1.02 | 1.14 | 0.42 | 0.86 |
| 101 | 3.94 | Ba 59% | 0.90 | 1.29 | 0.40 | 0.86 |
| 102 | 3.96 | Ba 63% | 0.89 | 0.67 | 0.44 | 0.67 |
| 103 | 7.05 | Br 100% | 0.14 | 0.20 | 0.10 | 0.15 |
| 104 | 7.05 | Br 100% | 0.14 | 0.20 | 0.10 | 0.15 |
| 105 | 7.06 | Br 100% | 0.09 | 0.14 | 0.08 | 0.10 |
| 106 | 7.06 | Br 100% | 0.09 | 0.14 | 0.08 | 0.10 |
| 107 | 7.08 | Br 100% | 0.14 | 0.20 | 0.15 | 0.16 |
| 108 | 7.08 | Br 100% | 0.14 | 0.20 | 0.15 | 0.16 |
| 109 | 9.63 | Ge 60% | 0.11 | 0.03 | 0.04 | 0.06 |
| 110 | 9.67 | Ge 60% | 0.08 | 0.04 | −0.01 | 0.04 |
| 111 | 9.71 | Ge 60% | 0.10 | 0.06 | 0.05 | 0.07 |
| 112 | 9.71 | Ge 60% | 0.10 | 0.06 | 0.05 | 0.07 |
| 113 | 9.80 | Ge 60% | 0.00 | −0.01 | 0.03 | 0.01 |
| 114 | 9.96 | Ge 61% | 0.02 | 0.12 | 0.02 | 0.05 |
| 115 | 9.96 | Ge 61% | 0.02 | 0.12 | 0.02 | 0.05 |
| 116 | 10.00 | Ge 61% | 0.02 | 0.06 | 0.01 | 0.03 |
| 117 | 10.05 | Ge 62% | −0.01 | 0.14 | −0.03 | 0.04 |
| 118 | 10.08 | Ge 61% | 0.08 | 0.14 | 0.08 | 0.10 |
| 119 | 10.09 | Ge 61% | 0.08 | 0.14 | 0.08 | 0.10 |
| 120 | 10.13 | Ge 61% | 0.09 | 0.15 | 0.07 | 0.10 |
| 121 | 10.17 | Ge 62% | 0.11 | 0.15 | 0.06 | 0.10 |
| 122 | 10.24 | Ge 62% | 0.08 | 0.20 | 0.09 | 0.12 |
| 123 | 10.25 | Ge 62% | 0.11 | 0.14 | 0.08 | 0.11 |
| 124 | 10.25 | Ge 61% | 0.08 | 0.20 | 0.12 | 0.13 |
| 125 | 10.30 | Ge 62% | 0.13 | 0.08 | 0.11 | 0.10 |
| 126 | 10.37 | Ge 62% | 0.13 | 0.16 | 0.11 | 0.13 |

Over the whole mesh, with the branches numbered by frequency at each wave vector:

| Branch | Range (THz) | Mean γ | Its standard deviation | Heat capacity at 300 K (k) | Mostly |
| --- | --- | --- | --- | --- | --- |
| 1 | 0.08 to 0.43 | 2.65 | 0.75 | 0.987 | Br 77% |
| 2 | 0.11 to 0.48 | 2.69 | 0.63 | 1.000 | Br 78% |
| 3 | 0.20 to 0.53 | 2.38 | 0.55 | 1.000 | Br 78% |
| 4 | 0.33 to 0.58 | 2.21 | 0.61 | 0.999 | Br 76% |
| 5 | 0.39 to 0.63 | 2.50 | 0.53 | 0.999 | Br 79% |
| 6 | 0.54 to 0.65 | 2.42 | 0.35 | 0.999 | Br 80% |
| 7 | 0.59 to 0.68 | 2.25 | 0.41 | 0.999 | Br 81% |
| 8 | 0.62 to 0.69 | 2.27 | 0.28 | 0.999 | Br 83% |
| 9 | 0.66 to 0.72 | 2.33 | 0.33 | 0.999 | Br 85% |
| 10 | 0.68 to 0.73 | 2.39 | 0.35 | 0.999 | Br 84% |
| 11 | 0.70 to 0.76 | 2.42 | 0.29 | 0.999 | Br 85% |
| 12 | 0.72 to 0.78 | 2.42 | 0.24 | 0.999 | Br 84% |
| 13 | 0.73 to 0.83 | 2.48 | 0.27 | 0.999 | Br 83% |
| 14 | 0.77 to 0.85 | 2.56 | 0.29 | 0.999 | Br 83% |
| 15 | 0.80 to 0.86 | 2.58 | 0.34 | 0.999 | Br 82% |
| 16 | 0.81 to 0.89 | 2.51 | 0.26 | 0.998 | Br 81% |
| 17 | 0.84 to 0.90 | 2.49 | 0.33 | 0.998 | Br 82% |
| 18 | 0.86 to 0.92 | 2.69 | 0.25 | 0.998 | Br 83% |
| 19 | 0.89 to 0.95 | 2.83 | 0.30 | 0.998 | Br 85% |
| 20 | 0.90 to 0.96 | 2.93 | 0.26 | 0.998 | Br 86% |
| 21 | 0.94 to 0.98 | 2.98 | 0.25 | 0.998 | Br 87% |
| 22 | 0.96 to 1.00 | 2.90 | 0.31 | 0.998 | Br 85% |
| 23 | 0.98 to 1.03 | 2.75 | 0.26 | 0.998 | Br 83% |
| 24 | 1.00 to 1.04 | 2.82 | 0.32 | 0.998 | Br 85% |
| 25 | 1.02 to 1.07 | 2.85 | 0.22 | 0.998 | Br 84% |
| 26 | 1.04 to 1.09 | 2.78 | 0.28 | 0.998 | Br 83% |
| 27 | 1.06 to 1.13 | 2.66 | 0.30 | 0.997 | Br 83% |
| 28 | 1.08 to 1.14 | 2.75 | 0.23 | 0.997 | Br 83% |
| 29 | 1.10 to 1.16 | 2.79 | 0.28 | 0.997 | Br 84% |
| 30 | 1.12 to 1.17 | 2.77 | 0.29 | 0.997 | Br 84% |
| 31 | 1.14 to 1.21 | 2.74 | 0.39 | 0.997 | Br 84% |
| 32 | 1.16 to 1.23 | 2.90 | 0.23 | 0.997 | Br 85% |
| 33 | 1.18 to 1.26 | 2.84 | 0.36 | 0.997 | Br 83% |
| 34 | 1.20 to 1.28 | 2.70 | 0.27 | 0.997 | Br 81% |
| 35 | 1.23 to 1.31 | 2.69 | 0.41 | 0.997 | Br 81% |
| 36 | 1.25 to 1.33 | 2.74 | 0.36 | 0.996 | Br 81% |
| 37 | 1.28 to 1.37 | 2.34 | 0.72 | 0.996 | Br 75% |
| 38 | 1.33 to 1.40 | 3.09 | 0.44 | 0.996 | Br 84% |
| 39 | 1.37 to 1.42 | 3.13 | 0.54 | 0.996 | Br 83% |
| 40 | 1.40 to 1.45 | 3.42 | 0.52 | 0.996 | Br 86% |
| 41 | 1.42 to 1.50 | 3.32 | 0.47 | 0.996 | Br 84% |
| 42 | 1.43 to 1.53 | 2.95 | 0.82 | 0.995 | Br 82% |
| 43 | 1.44 to 1.59 | 2.98 | 0.84 | 0.995 | Br 82% |
| 44 | 1.48 to 1.70 | 2.12 | 1.28 | 0.995 | Br 72% |
| 45 | 1.58 to 1.86 | 0.93 | 0.76 | 0.994 | Br 58% |
| 46 | 1.72 to 2.00 | 0.67 | 0.26 | 0.993 | Br 62% |
| 47 | 1.87 to 2.16 | 0.70 | 0.13 | 0.991 | Br 66% |
| 48 | 1.92 to 2.18 | 0.75 | 0.07 | 0.991 | Br 67% |
| 49 | 2.30 to 2.37 | 0.30 | 0.06 | 0.988 | Br 99% |
| 50 | 2.33 to 2.38 | 0.31 | 0.06 | 0.988 | Br 99% |
| 51 | 2.40 to 2.43 | 0.48 | 0.04 | 0.988 | Br 99% |
| 52 | 2.41 to 2.44 | 0.55 | 0.02 | 0.988 | Br 99% |
| 53 | 2.44 to 2.47 | 0.57 | 0.06 | 0.987 | Br 99% |
| 54 | 2.45 to 2.48 | 0.60 | 0.06 | 0.987 | Br 99% |
| 55 | 2.49 to 2.51 | 0.78 | 0.02 | 0.987 | Br 99% |
| 56 | 2.49 to 2.52 | 0.83 | 0.03 | 0.987 | Br 99% |
| 57 | 2.51 to 2.55 | 0.88 | 0.06 | 0.986 | Br 99% |
| 58 | 2.52 to 2.55 | 0.82 | 0.07 | 0.986 | Br 99% |
| 59 | 2.55 to 2.63 | 0.90 | 0.08 | 0.986 | Br 98% |
| 60 | 2.56 to 2.63 | 0.94 | 0.07 | 0.986 | Br 98% |
| 61 | 2.60 to 2.67 | 0.93 | 0.05 | 0.985 | Br 98% |
| 62 | 2.62 to 2.71 | 0.96 | 0.03 | 0.985 | Br 97% |
| 63 | 2.65 to 2.74 | 0.83 | 0.09 | 0.985 | Br 97% |
| 64 | 2.67 to 2.75 | 0.75 | 0.08 | 0.984 | Br 97% |
| 65 | 2.73 to 2.82 | 0.63 | 0.09 | 0.984 | Br 95% |
| 66 | 2.78 to 2.88 | 0.59 | 0.12 | 0.983 | Br 94% |
| 67 | 2.82 to 2.95 | 0.61 | 0.13 | 0.983 | Br 95% |
| 68 | 2.84 to 3.01 | 0.77 | 0.11 | 0.982 | Br 94% |
| 69 | 2.99 to 3.07 | 0.67 | 0.14 | 0.981 | Br 92% |
| 70 | 3.02 to 3.15 | 0.82 | 0.08 | 0.980 | Br 80% |
| 71 | 3.14 to 3.18 | 0.84 | 0.05 | 0.979 | Br 72% |
| 72 | 3.14 to 3.21 | 0.84 | 0.06 | 0.979 | Br 72% |
| 73 | 3.20 to 3.27 | 0.70 | 0.12 | 0.978 | Br 78% |
| 74 | 3.22 to 3.30 | 0.49 | 0.24 | 0.978 | Br 78% |
| 75 | 3.24 to 3.32 | 0.29 | 0.17 | 0.977 | Br 81% |
| 76 | 3.27 to 3.32 | 0.20 | 0.08 | 0.977 | Br 81% |
| 77 | 3.31 to 3.33 | 0.19 | 0.04 | 0.977 | Br 81% |
| 78 | 3.31 to 3.34 | 0.21 | 0.04 | 0.977 | Br 81% |
| 79 | 3.32 to 3.35 | 0.23 | 0.05 | 0.977 | Br 81% |
| 80 | 3.33 to 3.36 | 0.26 | 0.04 | 0.976 | Br 81% |
| 81 | 3.35 to 3.38 | 0.28 | 0.05 | 0.976 | Br 81% |
| 82 | 3.35 to 3.39 | 0.28 | 0.05 | 0.976 | Br 81% |
| 83 | 3.37 to 3.40 | 0.30 | 0.04 | 0.976 | Br 81% |
| 84 | 3.37 to 3.42 | 0.30 | 0.03 | 0.976 | Br 80% |
| 85 | 3.39 to 3.43 | 0.33 | 0.04 | 0.976 | Br 79% |
| 86 | 3.41 to 3.43 | 0.32 | 0.04 | 0.975 | Br 80% |
| 87 | 3.42 to 3.46 | 0.36 | 0.04 | 0.975 | Br 79% |
| 88 | 3.43 to 3.47 | 0.41 | 0.05 | 0.975 | Br 78% |
| 89 | 3.46 to 3.48 | 0.43 | 0.05 | 0.975 | Br 79% |
| 90 | 3.46 to 3.53 | 0.51 | 0.06 | 0.974 | Br 76% |
| 91 | 3.51 to 3.55 | 0.50 | 0.06 | 0.974 | Br 76% |
| 92 | 3.52 to 3.56 | 0.49 | 0.05 | 0.974 | Br 78% |
| 93 | 3.55 to 3.59 | 0.53 | 0.11 | 0.973 | Br 77% |
| 94 | 3.56 to 3.62 | 0.62 | 0.13 | 0.973 | Br 74% |
| 95 | 3.61 to 3.68 | 0.85 | 0.10 | 0.972 | Br 64% |
| 96 | 3.62 to 3.70 | 0.89 | 0.09 | 0.972 | Br 61% |
| 97 | 3.67 to 3.74 | 0.84 | 0.07 | 0.971 | Br 61% |
| 98 | 3.68 to 3.86 | 0.85 | 0.09 | 0.971 | Br 59% |
| 99 | 3.79 to 4.09 | 0.81 | 0.10 | 0.968 | Ba 56% |
| 100 | 3.84 to 4.14 | 0.72 | 0.07 | 0.967 | Ba 58% |
| 101 | 3.95 to 4.26 | 0.63 | 0.06 | 0.964 | Ba 55% |
| 102 | 4.00 to 4.33 | 0.60 | 0.06 | 0.963 | Ba 52% |
| 103 | 7.04 to 7.05 | 0.14 | 0.01 | 0.900 | Br 100% |
| 104 | 7.04 to 7.05 | 0.13 | 0.01 | 0.900 | Br 100% |
| 105 | 7.05 to 7.06 | 0.11 | 0.01 | 0.900 | Br 100% |
| 106 | 7.06 to 7.07 | 0.12 | 0.01 | 0.900 | Br 100% |
| 107 | 7.07 to 7.09 | 0.16 | 0.00 | 0.900 | Br 100% |
| 108 | 7.08 to 7.09 | 0.16 | 0.00 | 0.900 | Br 100% |
| 109 | 9.62 to 9.67 | 0.04 | 0.01 | 0.824 | Ge 60% |
| 110 | 9.63 to 9.69 | 0.05 | 0.01 | 0.823 | Ge 60% |
| 111 | 9.67 to 9.71 | 0.06 | 0.00 | 0.822 | Ge 60% |
| 112 | 9.68 to 9.76 | 0.07 | 0.00 | 0.821 | Ge 60% |
| 113 | 9.81 to 9.89 | 0.02 | 0.01 | 0.817 | Ge 60% |
| 114 | 9.83 to 9.95 | 0.05 | 0.02 | 0.815 | Ge 61% |
| 115 | 9.91 to 9.97 | 0.05 | 0.01 | 0.814 | Ge 61% |
| 116 | 9.93 to 10.03 | 0.05 | 0.01 | 0.812 | Ge 61% |
| 117 | 10.00 to 10.07 | 0.06 | 0.01 | 0.810 | Ge 61% |
| 118 | 10.02 to 10.09 | 0.07 | 0.02 | 0.810 | Ge 61% |
| 119 | 10.08 to 10.15 | 0.10 | 0.00 | 0.808 | Ge 61% |
| 120 | 10.10 to 10.19 | 0.10 | 0.00 | 0.806 | Ge 61% |
| 121 | 10.18 to 10.26 | 0.11 | 0.00 | 0.804 | Ge 62% |
| 122 | 10.24 to 10.28 | 0.12 | 0.01 | 0.803 | Ge 62% |
| 123 | 10.25 to 10.35 | 0.12 | 0.01 | 0.802 | Ge 62% |
| 124 | 10.27 to 10.36 | 0.12 | 0.01 | 0.801 | Ge 62% |
| 125 | 10.30 to 10.44 | 0.12 | 0.01 | 0.799 | Ge 62% |
| 126 | 10.36 to 10.50 | 0.13 | 0.01 | 0.797 | Ge 62% |

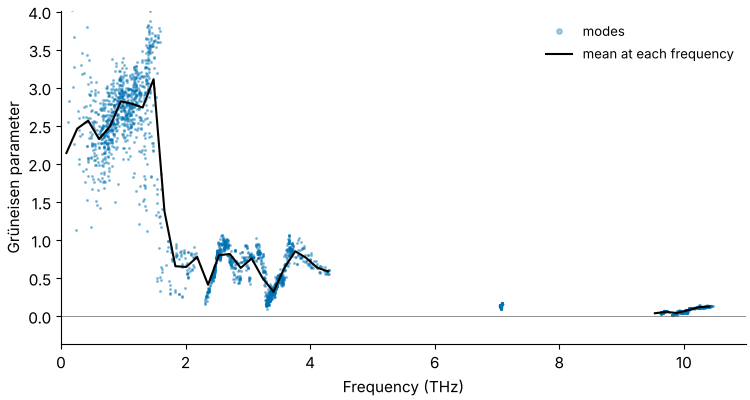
The volume Grüneisen parameters of 2,500 modes of S2 picked at random from the mesh, of which 4 lie outside the plot. A positive one softens as the crystal swells. Modes with a negative one hold 0.0% of the heat capacity at 300 K.

#### Expansion to first order

Warming at a fixed cell builds up a thermal pressure, positive in compression, whose slope with temperature is Σ c·γᵢ/V over the modes, where c is a mode's heat capacity. Letting the cell yield turns that into α = S·Σ c·γ/V. At 300 K, Cv = 2.8735 k per atom and V = 36.625 Å³ per atom, so Cv/V = 1.0832 MPa/K.

| Direction | γ, weighted by heat capacity | Thermal pressure's slope (MPa/K) | α (10⁻⁶/K) |
| --- | --- | --- | --- |
| xx | 1.292 | 1.400 | 49.67 |
| yy | 1.245 | 1.348 | 36.74 |
| zz | 1.282 | 1.389 | 68.68 |
| yz | 0.000 | 0.000 | −0.01 |
| xz | 0.048 | 0.052 | 10.26 |
| xy | 0.000 | 0.000 | 0.01 |

The first three add up to a volume coefficient of 155.1×10⁻⁶/K, and the shears are engineering strains. The tensor's principal values are 36.7, 48.4, 70.0×10⁻⁶/K. Zero-point motion alone swells the static cell by 0.58% in volume. The heat capacity at constant pressure adds T·V·α·C·α, which is 0.1711 k per atom at 300 K.

| T (K) | γ = αBV/Cv | α along a (10⁻⁶/K) | along b | along c | α volume | Volume over the static one (%) | Cp (J/(K mol of atoms)) |
| --- | --- | --- | --- | --- | --- | --- | --- |
| 30 | 2.170 | 35.09 | 21.56 | 45.73 | 103.43 | 0.739 | 9.430 |
| 40 | 1.946 | 38.68 | 25.73 | 53.24 | 118.77 | 0.851 | 12.104 |
| 50 | 1.801 | 41.27 | 28.45 | 57.61 | 128.48 | 0.975 | 14.181 |
| 75 | 1.604 | 45.04 | 32.14 | 62.79 | 141.14 | 1.314 | 17.591 |
| 100 | 1.496 | 46.88 | 33.89 | 64.86 | 146.82 | 1.675 | 19.715 |
| 125 | 1.426 | 47.89 | 34.88 | 65.88 | 149.84 | 2.046 | 21.201 |
| 150 | 1.379 | 48.49 | 35.49 | 66.45 | 151.64 | 2.423 | 22.289 |
| 200 | 1.323 | 49.15 | 36.18 | 67.03 | 153.58 | 3.187 | 23.742 |
| 250 | 1.293 | 49.48 | 36.53 | 67.30 | 154.54 | 3.958 | 24.663 |
| 300 | 1.276 | 49.67 | 36.74 | 67.45 | 155.09 | 4.732 | 25.314 |
| 350 | 1.265 | 49.78 | 36.87 | 67.54 | 155.42 | 5.508 | 25.819 |

Under 30 K the mesh is too coarse for the few modes that count. By 400 K the strain from warming has passed 1.7% in the mean or 3% in one direction, and a theory of first order gives no value.

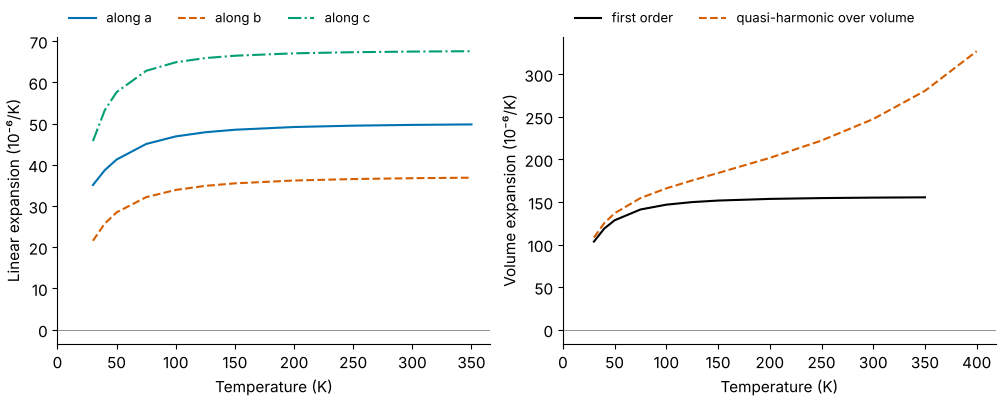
The coefficients of thermal expansion of S2, along the conventional cell's axes to first order (left) and of its volume (right). The first-order curves end before the strain from warming passes 1.7% in the mean or 3% in one direction. The quasi-harmonic curve ends where its least free energy leaves the volumes in the fit, or at 1,000 K.

#### The quasi-harmonic approximation over volume

At each of these volumes the cell's shape and the atoms were relaxed in the static potential, and the phonons were calculated again. Energies are in meV per atom, the static one being measured from the static minimum.

| Change (%) | Volume (Å³/atom) | Static energy | Static pressure (GPa) | Lowest mode (THz) | Mean (THz) | Phonons' free energy at 0 K | 300 K | 600 K | 900 K | In the fit |
| --- | --- | --- | --- | --- | --- | --- | --- | --- | --- | --- |
| −3.5 | 35.343 | 1.39 | 0.365 | 0.09 | 3.596 | 22.31 | −67.06 | −244.29 | −461.52 | yes |
| −2.0 | 35.892 | 0.43 | 0.195 | 0.09 | 3.564 | 22.11 | −68.49 | −247.14 | −465.79 | yes |
| −1.0 | 36.258 | 0.11 | 0.093 | 0.09 | 3.544 | 21.98 | −69.45 | −249.04 | −468.63 | yes |
| 0.0 | 36.625 | 0.00 | 0.000 | 0.08 | 3.524 | 21.86 | −70.41 | −250.96 | −471.51 | yes |
| 1.0 | 36.991 | 0.10 | −0.085 | 0.08 | 3.506 | 21.75 | −71.35 | −252.82 | −474.29 | yes |
| 2.0 | 37.357 | 0.38 | −0.163 | 0.08 | 3.488 | 21.64 | −72.33 | −254.78 | −477.23 | yes |
| 3.5 | 37.907 | 1.12 | −0.266 | 0.07 | 3.462 | 21.48 | −73.73 | −257.55 | −481.38 | yes |
| 5.0 | 38.456 | 2.19 | −0.355 | 0.07 | 3.439 | 21.33 | −75.12 | −260.32 | −485.53 | yes |
| 7.0 | 39.188 | 4.04 | −0.452 | 0.06 | 3.411 | 21.16 | −76.94 | −263.93 | −490.92 | yes |
| 9.5 | 40.104 | 6.90 | −0.543 | 0.05 | 3.379 | 20.96 | −79.27 | −268.55 | −497.84 | yes |

The static energy is fitted by a third-order Birch–Murnaghan curve, which gives the calculated pressures within 0.01 GPa, and the phonons' free energy by a parabola, which misses it at 300 K by at most 0.032 meV per atom. Their sum F is least at the equilibrium volume. There B = V·∂²F/∂V², α = (∂s/∂V)/B with s the entropy, and Cp = Cv + T·V·B·α².

| T (K) | Volume (Å³/atom) | B (GPa) | α volume (10⁻⁶/K) | The same to first order | Cp (J/(K mol of atoms)) |
| --- | --- | --- | --- | --- | --- |
| 0 | 36.8342 | 8.7 | 0.0 | 0.0 | 0.000 |
| 50 | 36.9866 | 8.3 | 136.7 | 128.5 | 14.264 |
| 75 | 37.1223 | 8.1 | 154.6 | 141.1 | 17.680 |
| 100 | 37.2711 | 7.8 | 166.0 | 146.8 | 19.823 |
| 125 | 37.4306 | 7.5 | 175.3 | 149.8 | 21.342 |
| 150 | 37.5996 | 7.2 | 184.0 | 151.6 | 22.477 |
| 200 | 37.9638 | 6.6 | 201.7 | 153.6 | 24.075 |
| 250 | 38.3674 | 6.0 | 222.1 | 154.5 | 25.224 |
| 300 | 38.8197 | 5.4 | 247.4 | 155.1 | 26.218 |
| 350 | 39.3339 | 4.7 | 280.5 | 155.4 | 27.240 |
| 400 | 39.9326 | 4.0 | 327.1 | none | 28.460 |

By 450 K the least free energy has left the volumes in the fit, and no value is given.

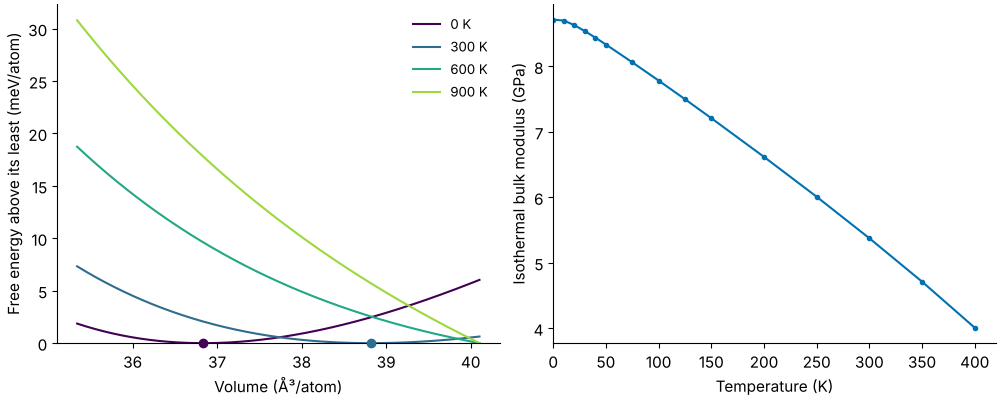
The fitted quasi-harmonic free energy of S2 against volume, each curve measured from its own lowest value, with a dot on each minimum that lies inside the range (left). The bulk modulus is the curvature at the minimum (right).

#### Error bars

The first-order calculation was repeated with a supercell of 462 atoms, a mesh of 8×6×4 and strains of ±1.0%. Its lowest mode is 0.09 THz. At 300 K the two runs give the following.

| Run | α along a (10⁻⁶/K) | along b | along c | α volume | γ = αBV/Cv | Static B (GPa) | Cp (J/(K mol of atoms)) | Entropy (J/(K mol of atoms)) |
| --- | --- | --- | --- | --- | --- | --- | --- | --- |
| Main | 49.67 | 36.74 | 67.45 | 155.09 | 1.28 | 8.91 | 25.31 | 48.70 |
| Repeated | 50.95 | 37.21 | 65.52 | 155.02 | 1.28 | 8.93 | 25.32 | 48.72 |

The fit over volume was repeated without an outer volume.

| Fit | B (GPa) | α volume (10⁻⁶/K) |
| --- | --- | --- |
| All volumes | 5.37 | 247.40 |
| Without the smallest | 5.38 | 247.01 |
| Without the largest | 5.55 | 238.16 |

| Value | Source | Arithmetic | Change |
| --- | --- | --- | --- |
| Volume expansion, first order (10⁻⁶/K) | supercell, mesh and strain | 155.02 − 155.09 | −0.07 |
| Volume expansion, first order (10⁻⁶/K) | the two theories | 247.40 − 155.09 | 92.31 |
| Volume expansion, quasi-harmonic over volume (10⁻⁶/K) | the two theories | 155.09 − 247.40 | −92.31 |
| Volume expansion, quasi-harmonic over volume (10⁻⁶/K) | the fit's range | 238.16 − 247.40 | −9.24 |
| Grüneisen parameter, αBV/Cv | supercell, mesh and strain | 1.28 − 1.28 | 0.00 |
| Grüneisen parameter, αBV/Cv | the two theories | 92.31 × 0.0082, which is BV/Cv in 10⁶ K | 0.76 |
| Cp (J/(K mol of atoms)) | supercell, mesh and strain | 25.32 − 25.31 | 0.01 |
| Cp (J/(K mol of atoms)) | the expansion's bar | 2 × 92.31/155.09 × 1.42, which is Cp − Cv | 1.69 |
| Vibrational entropy (J/(K mol of atoms)) | supercell, mesh and strain | 48.72 − 48.70 | 0.02 |
| Static bulk modulus (GPa) | supercell, mesh and strain | 8.93 − 8.91 | 0.02 |
| Bulk modulus, quasi-harmonic over volume (GPa) | the fit's range | 5.55 − 5.37 | 0.18 |

A value's bar is the root of the sum of the squares of its changes, and at least one in the last place that is printed.

### The polymorph's values

| At 300 K | Value | Error bar | The bar covers |
| --- | --- | --- | --- |
| Volume expansion, first order (10⁻⁶/K) | 155.1 | ±92.3 | supercell, mesh and strain; the two theories |
| Volume expansion, quasi-harmonic over volume (10⁻⁶/K) | 247.4 | ±92.8 | the two theories; the fit's range |
| Grüneisen parameter, αBV/Cv | 1.28 | ±0.76 | supercell, mesh and strain; the two theories |
| Cp (J/(K mol of atoms)) | 25.31 | ±1.69 | supercell, mesh and strain; the expansion's bar |
| Vibrational entropy (J/(K mol of atoms)) | 48.70 | ±0.02 | supercell, mesh and strain |
| Static bulk modulus (GPa) | 8.9 | ±0.1 | supercell, mesh and strain |
| Bulk modulus, quasi-harmonic over volume (GPa) | 5.4 | ±0.2 | the fit's range |
| Cp (J/(g K)) | 0.300 | ±0.020 | supercell, mesh and strain; the expansion's bar |
| Debye temperature of the hot limit, from the mean square frequency (K) | 288 | not calculated | nothing |

The linear expansion of S2 at 300 K, to first order and in 10⁻⁶/K, is:

| Run | Along a | Along b | Along c | Least principal value | Middle | Greatest |
| --- | --- | --- | --- | --- | --- | --- |
| Main | 49.7 | 36.7 | 67.5 | 36.7 | 48.4 | 70.0 |
| Repeated with other settings | 50.9 | 37.2 | 65.5 | 37.2 | 49.0 | 68.8 |

As a test, six supercells were drawn from the harmonic phonons' own distribution of displacements, with zero-point motion. This is the rms force that the harmonic constants miss in them, as a share of the whole, at the first of 100, 300 and 600 K where it passes 40%. The test's supercell is smaller than the phonons', and has harmonic constants of its own. A large share need not shift an element's mean frequency much.

| T (K) | All atoms of S2 | Ge | Br | Ba |
| --- | --- | --- | --- | --- |
| 300 | 43% | 32% | 49% | 37% |

No bar covers anharmonicity beyond the quasi-harmonic level or the functional's error. In S2 43% of the rms force at 300 K isn't harmonic, so its values at that temperature and above are rough. No separate long-range electric term is added to the phonons, so the splitting of longitudinal from transverse optical modes is missing at Γ and rough near it. Values above room temperature assume that the phase survives.

## Thermal conductivity of the lattice of polymorph S2

The phonons here are calculated in the learned interatomic potential that was used for the structure search.

Phonons carry heat in two ways. Each mode travels as a particle until it is scattered, which gives κ = Σ c·v·v·τ/V from its heat capacity c, group velocity v and lifetime τ. Where branches lie closer together than their widths, heat also passes between them like a wave. That second part, the coherence, comes from the terms of the Green–Kubo formula that join two different branches at one wave vector, each weighted by a Lorentzian of their difference in frequency with the sum of their widths. It is negligible in simple crystals, but its share grows with temperature, and it can dominate in large or soft cells. Both need the modes' widths, and so the cubic part of the energy.

### Polymorph S2

The structure (42 atoms in the primitive cell) is at rest in the potential, and its harmonic constants come from a supercell of 1176 atoms.

#### How anharmonic it is

Six supercells were drawn at each temperature from the harmonic phonons' own distribution of displacements, with zero-point motion and without modes under 0.3 THz. The measure is the rms of the force that the harmonic constants miss, over the rms of the whole force. The test's supercell is smaller than the phonons', and has harmonic constants of its own. Perturbation theory is taken here to be rough where that passes 0.4.

| T (K) | All atoms | Ge | Br | Ba |
| --- | --- | --- | --- | --- |
| 100 | 0.227 | 0.185 | 0.260 | 0.212 |
| 300 | 0.429 | 0.321 | 0.485 | 0.372 |
| 600 | 0.577 | 0.440 | 0.629 | 0.534 |

#### Third-order force constants

Each atom of the primitive cell was moved by ±0.03 Å along each axis, together with each atom within 6.62 Å of it, in a supercell of 168 atoms. That took 47,880 supercells. From the force F on a third atom, Φ = −[F(+,+) − F(+,−) − F(−,+) + F(−,−)]/(4h²), where h is the step. The constants were kept for the 20,082 ordered sets of three atoms, the first in the primitive cell, that all lie within that range of one another. They should not depend on the order of the three, and averaging over the orders changed them by 0.27%. They should also sum to zero over any one atom, since moving the whole crystal costs nothing. The cut-off breaks that rule slightly, and restoring it changed them by 0.48%.

#### Widths

A mode decays into two others, or merges with one, at a rate given by the golden rule, and its width is that rate over 2π. The sum runs over a mesh of 126 wave vectors, of which 44 are distinct, with tetrahedra for the conservation of energy. Natural isotopes add a width that doesn't depend on temperature. Widths here are full widths in THz, and a lifetime is τ = 1/(2π × width). These are the optical modes at Γ. The rule fails for a mode that is wider than its frequency, and overstates the isotopes' width in a flat branch. No separate long-range electric term is added to the phonons, so the splitting of longitudinal from transverse optical modes is missing at Γ and rough near it.

| Mode | THz | Width at 100 K | 300 K | 600 K | From isotopes | Lifetime at 300 K (ps) |
| --- | --- | --- | --- | --- | --- | --- |
| 4 | 0.33 | 0.0102 | 0.0312 | 0.0625 | 0.0000 | 5.10 |
| 5 | 0.49 | 0.0221 | 0.0673 | 0.1348 | 0.0000 | 2.36 |
| 6 | 0.59 | 0.0154 | 0.0472 | 0.0946 | 0.0000 | 3.37 |
| 7 | 0.62 | 0.0198 | 0.0606 | 0.1215 | 0.0000 | 2.63 |
| 8 | 0.65 | 0.0196 | 0.0600 | 0.1202 | 0.0001 | 2.65 |
| 9 | 0.69 | 0.0207 | 0.0633 | 0.1268 | 0.0001 | 2.51 |
| 10 | 0.71 | 0.0241 | 0.0734 | 0.1470 | 0.0001 | 2.17 |
| 11 | 0.72 | 0.0244 | 0.0744 | 0.1490 | 0.0002 | 2.13 |
| 12 | 0.72 | 0.0246 | 0.0750 | 0.1502 | 0.0001 | 2.12 |
| 13 | 0.76 | 0.0191 | 0.0586 | 0.1174 | 0.0001 | 2.71 |
| 14 | 0.77 | 0.0143 | 0.0438 | 0.0878 | 0.0001 | 3.63 |
| 15 | 0.80 | 0.0197 | 0.0604 | 0.1210 | 0.0001 | 2.63 |
| 16 | 0.84 | 0.0192 | 0.0588 | 0.1178 | 0.0001 | 2.70 |
| 17 | 0.85 | 0.0227 | 0.0703 | 0.1409 | 0.0001 | 2.26 |
| 18 | 0.89 | 0.0192 | 0.0586 | 0.1174 | 0.0001 | 2.71 |
| 19 | 0.89 | 0.0251 | 0.0768 | 0.1539 | 0.0001 | 2.07 |
| 20 | 0.95 | 0.0320 | 0.0971 | 0.1945 | 0.0002 | 1.64 |
| 21 | 0.96 | 0.0217 | 0.0663 | 0.1328 | 0.0001 | 2.40 |
| 22 | 0.99 | 0.0295 | 0.0896 | 0.1794 | 0.0003 | 1.77 |
| 23 | 1.00 | 0.0205 | 0.0636 | 0.1276 | 0.0002 | 2.50 |
| 24 | 1.02 | 0.0233 | 0.0710 | 0.1422 | 0.0001 | 2.24 |
| 25 | 1.05 | 0.0276 | 0.0839 | 0.1680 | 0.0003 | 1.89 |
| 26 | 1.06 | 0.0324 | 0.0988 | 0.1979 | 0.0003 | 1.61 |
| 27 | 1.07 | 0.0269 | 0.0820 | 0.1644 | 0.0002 | 1.94 |
| 28 | 1.11 | 0.0471 | 0.1422 | 0.2846 | 0.0001 | 1.12 |
| 29 | 1.13 | 0.0268 | 0.0813 | 0.1627 | 0.0002 | 1.95 |
| 30 | 1.13 | 0.0345 | 0.1042 | 0.2086 | 0.0001 | 1.53 |
| 31 | 1.16 | 0.0369 | 0.1124 | 0.2252 | 0.0001 | 1.41 |
| 32 | 1.18 | 0.0459 | 0.1387 | 0.2776 | 0.0002 | 1.15 |
| 33 | 1.20 | 0.0415 | 0.1261 | 0.2525 | 0.0002 | 1.26 |
| 34 | 1.24 | 0.0323 | 0.0981 | 0.1964 | 0.0002 | 1.62 |
| 35 | 1.24 | 0.0450 | 0.1360 | 0.2722 | 0.0002 | 1.17 |
| 36 | 1.28 | 0.0532 | 0.1622 | 0.3250 | 0.0002 | 0.980 |
| 37 | 1.30 | 0.0666 | 0.2017 | 0.4037 | 0.0001 | 0.789 |
| 38 | 1.37 | 0.0476 | 0.1439 | 0.2880 | 0.0003 | 1.10 |
| 39 | 1.39 | 0.0731 | 0.2214 | 0.4432 | 0.0003 | 0.718 |
| 40 | 1.44 | 0.0635 | 0.1933 | 0.3872 | 0.0011 | 0.819 |
| 41 | 1.51 | 0.0783 | 0.2357 | 0.4716 | 0.0001 | 0.675 |
| 42 | 1.52 | 0.0502 | 0.1515 | 0.3031 | 0.0006 | 1.05 |
| 43 | 1.59 | 0.0660 | 0.1980 | 0.3960 | 0.0002 | 0.803 |
| 44 | 1.75 | 0.0185 | 0.0564 | 0.1131 | 0.0001 | 2.82 |
| 45 | 1.80 | 0.0279 | 0.0849 | 0.1701 | 0.0001 | 1.87 |
| 46 | 1.94 | 0.0333 | 0.1017 | 0.2037 | 0.0004 | 1.56 |
| 47 | 2.05 | 0.0413 | 0.1250 | 0.2501 | 0.0004 | 1.27 |
| 48 | 2.12 | 0.0388 | 0.1172 | 0.2346 | 0.0006 | 1.35 |
| 49 | 2.30 | 0.0280 | 0.0839 | 0.1677 | 0.0000 | 1.90 |
| 50 | 2.34 | 0.0310 | 0.0928 | 0.1855 | 0.0014 | 1.69 |
| 51 | 2.43 | 0.0363 | 0.1088 | 0.2176 | 0.0027 | 1.43 |
| 52 | 2.44 | 0.0380 | 0.1140 | 0.2280 | 0.0021 | 1.37 |
| 53 | 2.46 | 0.0372 | 0.1118 | 0.2237 | 0.0021 | 1.40 |
| 54 | 2.48 | 0.0460 | 0.1375 | 0.2749 | 0.0000 | 1.16 |
| 55 | 2.49 | 0.0354 | 0.1061 | 0.2123 | 0.0000 | 1.50 |
| 56 | 2.51 | 0.0427 | 0.1294 | 0.2590 | 0.0009 | 1.22 |
| 57 | 2.53 | 0.0310 | 0.0925 | 0.1849 | 0.0009 | 1.70 |
| 58 | 2.54 | 0.0320 | 0.0975 | 0.1953 | 0.0011 | 1.61 |
| 59 | 2.56 | 0.0492 | 0.1486 | 0.2974 | 0.0051 | 1.04 |
| 60 | 2.57 | 0.0437 | 0.1312 | 0.2624 | 0.0027 | 1.19 |
| 61 | 2.61 | 0.0388 | 0.1189 | 0.2386 | 0.0012 | 1.33 |
| 62 | 2.62 | 0.0778 | 0.2304 | 0.4603 | 0.0029 | 0.682 |
| 63 | 2.66 | 0.0616 | 0.1828 | 0.3653 | 0.0012 | 0.865 |
| 64 | 2.67 | 0.0252 | 0.0773 | 0.1549 | 0.0014 | 2.02 |
| 65 | 2.76 | 0.0318 | 0.0979 | 0.1963 | 0.0035 | 1.57 |
| 66 | 2.86 | 0.0323 | 0.0993 | 0.1990 | 0.0028 | 1.56 |
| 67 | 2.87 | 0.0313 | 0.0956 | 0.1916 | 0.0042 | 1.59 |
| 68 | 2.97 | 0.0230 | 0.0713 | 0.1431 | 0.0028 | 2.15 |
| 69 | 3.03 | 0.0357 | 0.1080 | 0.2162 | 0.0014 | 1.45 |
| 70 | 3.12 | 0.0190 | 0.0584 | 0.1172 | 0.0009 | 2.68 |
| 71 | 3.16 | 0.0307 | 0.0937 | 0.1879 | 0.0036 | 1.64 |
| 72 | 3.21 | 0.0249 | 0.0768 | 0.1543 | 0.0022 | 2.02 |
| 73 | 3.26 | 0.0203 | 0.0628 | 0.1265 | 0.0012 | 2.48 |
| 74 | 3.29 | 0.0144 | 0.0460 | 0.0933 | 0.0017 | 3.34 |
| 75 | 3.30 | 0.0254 | 0.0750 | 0.1498 | 0.0006 | 2.11 |
| 76 | 3.31 | 0.0143 | 0.0457 | 0.0926 | 0.0145 | 2.64 |
| 77 | 3.32 | 0.0153 | 0.0473 | 0.0955 | 0.0068 | 2.94 |
| 78 | 3.33 | 0.0145 | 0.0469 | 0.0951 | 0.0061 | 3.01 |
| 79 | 3.34 | 0.0139 | 0.0454 | 0.0923 | 0.0081 | 2.97 |
| 80 | 3.35 | 0.0203 | 0.0615 | 0.1234 | 0.0047 | 2.41 |
| 81 | 3.36 | 0.0152 | 0.0504 | 0.1028 | 0.0059 | 2.83 |
| 82 | 3.37 | 0.0170 | 0.0510 | 0.1023 | 0.0042 | 2.88 |
| 83 | 3.40 | 0.0149 | 0.0455 | 0.0915 | 0.0027 | 3.30 |
| 84 | 3.40 | 0.0177 | 0.0538 | 0.1082 | 0.0045 | 2.73 |
| 85 | 3.42 | 0.0216 | 0.0636 | 0.1269 | 0.0037 | 2.37 |
| 86 | 3.43 | 0.0153 | 0.0444 | 0.0886 | 0.0028 | 3.37 |
| 87 | 3.44 | 0.0130 | 0.0382 | 0.0763 | 0.0056 | 3.63 |
| 88 | 3.45 | 0.0305 | 0.0906 | 0.1810 | 0.0045 | 1.67 |
| 89 | 3.47 | 0.0305 | 0.0893 | 0.1783 | 0.0047 | 1.69 |
| 90 | 3.53 | 0.0266 | 0.0871 | 0.1761 | 0.0026 | 1.77 |
| 91 | 3.54 | 0.0272 | 0.0864 | 0.1742 | 0.0048 | 1.75 |
| 92 | 3.54 | 0.0332 | 0.1079 | 0.2179 | 0.0074 | 1.38 |
| 93 | 3.56 | 0.0315 | 0.0931 | 0.1860 | 0.0011 | 1.69 |
| 94 | 3.59 | 0.0424 | 0.1278 | 0.2559 | 0.0013 | 1.23 |
| 95 | 3.59 | 0.0265 | 0.0820 | 0.1647 | 0.0016 | 1.91 |
| 96 | 3.63 | 0.0334 | 0.0979 | 0.1955 | 0.0023 | 1.59 |
| 97 | 3.72 | 0.0594 | 0.1732 | 0.3454 | 0.0014 | 0.912 |
| 98 | 3.73 | 0.0471 | 0.1369 | 0.2729 | 0.0004 | 1.16 |
| 99 | 3.85 | 0.0457 | 0.1316 | 0.2621 | 0.0003 | 1.21 |
| 100 | 3.92 | 0.0445 | 0.1282 | 0.2553 | 0.0021 | 1.22 |
| 101 | 3.94 | 0.0305 | 0.0878 | 0.1749 | 0.0007 | 1.80 |
| 102 | 3.96 | 0.0457 | 0.1313 | 0.2614 | 0.0008 | 1.20 |
| 103 | 7.05 | 0.0323 | 0.1093 | 0.2230 | 0.4258 | 0.297 |
| 104 | 7.05 | 0.0276 | 0.0985 | 0.2022 | 0.2499 | 0.457 |
| 105 | 7.06 | 0.0170 | 0.0659 | 0.1366 | 0.2489 | 0.506 |
| 106 | 7.06 | 0.0230 | 0.0870 | 0.1797 | 0.1708 | 0.617 |
| 107 | 7.08 | 0.0374 | 0.1180 | 0.2389 | 0.1364 | 0.626 |
| 108 | 7.08 | 0.0324 | 0.1038 | 0.2106 | 0.1630 | 0.596 |
| 109 | 9.63 | 0.0110 | 0.0334 | 0.0669 | the rule fails | none |
| 110 | 9.67 | 0.0152 | 0.0417 | 0.0826 | 0.2297 | 0.586 |
| 111 | 9.71 | 0.0084 | 0.0242 | 0.0482 | the rule fails | none |
| 112 | 9.71 | 0.0099 | 0.0277 | 0.0551 | 0.1844 | 0.750 |
| 113 | 9.80 | 0.0038 | 0.0109 | 0.0218 | 0.0000 | 14.5 |
| 114 | 9.96 | 0.0019 | 0.0054 | 0.0109 | 0.1141 | 1.33 |
| 115 | 9.96 | 0.0010 | 0.0031 | 0.0063 | 0.1132 | 1.37 |
| 116 | 10.00 | 0.0016 | 0.0044 | 0.0089 | 0.0357 | 3.96 |
| 117 | 10.05 | 0.0007 | 0.0021 | 0.0042 | 0.2808 | 0.563 |
| 118 | 10.08 | 0.0027 | 0.0072 | 0.0143 | 0.0160 | 6.84 |
| 119 | 10.09 | 0.0041 | 0.0108 | 0.0212 | 0.0468 | 2.77 |
| 120 | 10.13 | 0.0057 | 0.0153 | 0.0303 | 0.0750 | 1.76 |
| 121 | 10.17 | 0.0054 | 0.0136 | 0.0266 | 0.0757 | 1.78 |
| 122 | 10.24 | 0.0067 | 0.0170 | 0.0334 | 0.0461 | 2.52 |
| 123 | 10.25 | 0.0046 | 0.0119 | 0.0234 | 0.2090 | 0.720 |
| 124 | 10.25 | 0.0100 | 0.0261 | 0.0514 | 0.2852 | 0.511 |
| 125 | 10.30 | 0.0138 | 0.0334 | 0.0652 | 0.0919 | 1.27 |
| 126 | 10.37 | 0.0567 | 0.1331 | 0.2583 | 0.0369 | 0.936 |

Over the whole mesh at 300 K, with the branches numbered by frequency and the means weighted by heat capacity:

| Branch | Mean THz | Heat capacity (kJ/(m³ K)) | Mean speed (km/s) | Mean width (THz) | Particle conductivity (mW/(m K)) |
| --- | --- | --- | --- | --- | --- |
| 1 | 0.34 | 8.9 | 0.508 | 0.0564 | 5.7 |
| 2 | 0.39 | 8.9 | 0.556 | 0.0586 | 6.4 |
| 3 | 0.46 | 8.9 | 0.471 | 0.0611 | 4.7 |
| 4 | 0.50 | 9.0 | 0.471 | 0.0589 | 4.8 |
| 5 | 0.55 | 9.0 | 0.348 | 0.0640 | 2.0 |
| 6 | 0.59 | 9.0 | 0.248 | 0.0660 | 0.6 |
| 7 | 0.64 | 9.0 | 0.190 | 0.0644 | 0.3 |
| 8 | 0.66 | 9.0 | 0.166 | 0.0643 | 0.3 |
| 9 | 0.69 | 9.0 | 0.158 | 0.0657 | 0.3 |
| 10 | 0.70 | 9.0 | 0.168 | 0.0633 | 0.3 |
| 11 | 0.73 | 9.0 | 0.183 | 0.0642 | 0.4 |
| 12 | 0.75 | 9.0 | 0.186 | 0.0623 | 0.3 |
| 13 | 0.78 | 9.0 | 0.187 | 0.0587 | 0.4 |
| 14 | 0.80 | 9.0 | 0.192 | 0.0604 | 0.4 |
| 15 | 0.83 | 9.0 | 0.178 | 0.0596 | 0.3 |
| 16 | 0.85 | 9.0 | 0.175 | 0.0596 | 0.3 |
| 17 | 0.87 | 9.0 | 0.177 | 0.0584 | 0.3 |
| 18 | 0.89 | 9.0 | 0.203 | 0.0595 | 0.5 |
| 19 | 0.92 | 9.0 | 0.193 | 0.0614 | 0.4 |
| 20 | 0.94 | 9.0 | 0.207 | 0.0630 | 0.4 |
| 21 | 0.97 | 9.0 | 0.151 | 0.0676 | 0.2 |
| 22 | 0.98 | 9.0 | 0.154 | 0.0699 | 0.2 |
| 23 | 1.01 | 9.0 | 0.136 | 0.0731 | 0.1 |
| 24 | 1.02 | 9.0 | 0.121 | 0.0769 | 0.1 |
| 25 | 1.05 | 9.0 | 0.122 | 0.0803 | 0.1 |
| 26 | 1.06 | 9.0 | 0.151 | 0.0821 | 0.2 |
| 27 | 1.08 | 9.0 | 0.162 | 0.0923 | 0.2 |
| 28 | 1.10 | 9.0 | 0.153 | 0.0971 | 0.2 |
| 29 | 1.13 | 9.0 | 0.140 | 0.1045 | 0.1 |
| 30 | 1.14 | 9.0 | 0.142 | 0.1073 | 0.1 |
| 31 | 1.17 | 8.9 | 0.149 | 0.1122 | 0.1 |
| 32 | 1.19 | 8.9 | 0.185 | 0.1207 | 0.2 |
| 33 | 1.21 | 8.9 | 0.146 | 0.1294 | 0.1 |
| 34 | 1.24 | 8.9 | 0.176 | 0.1318 | 0.2 |
| 35 | 1.26 | 8.9 | 0.157 | 0.1321 | 0.1 |
| 36 | 1.29 | 8.9 | 0.195 | 0.1352 | 0.2 |
| 37 | 1.34 | 8.9 | 0.303 | 0.1271 | 0.6 |
| 38 | 1.37 | 8.9 | 0.164 | 0.1576 | 0.1 |
| 39 | 1.40 | 8.9 | 0.136 | 0.1756 | 0.1 |
| 40 | 1.42 | 8.9 | 0.131 | 0.1812 | 0.1 |
| 41 | 1.44 | 8.9 | 0.167 | 0.1898 | 0.1 |
| 42 | 1.47 | 8.9 | 0.268 | 0.1590 | 0.4 |
| 43 | 1.52 | 8.9 | 0.406 | 0.1567 | 0.9 |
| 44 | 1.56 | 8.9 | 0.600 | 0.1406 | 2.4 |
| 45 | 1.71 | 8.9 | 0.910 | 0.1013 | 5.3 |
| 46 | 1.86 | 8.9 | 0.879 | 0.0954 | 4.3 |
| 47 | 2.02 | 8.9 | 0.548 | 0.1105 | 1.6 |
| 48 | 2.09 | 8.9 | 0.387 | 0.1150 | 1.0 |
| 49 | 2.35 | 8.9 | 0.107 | 0.0978 | 0.1 |
| 50 | 2.36 | 8.9 | 0.081 | 0.1015 | 0.0 |
| 51 | 2.41 | 8.9 | 0.070 | 0.0994 | 0.0 |
| 52 | 2.43 | 8.9 | 0.057 | 0.1022 | 0.0 |
| 53 | 2.46 | 8.9 | 0.051 | 0.1303 | 0.0 |
| 54 | 2.47 | 8.9 | 0.062 | 0.1361 | 0.0 |
| 55 | 2.50 | 8.9 | 0.043 | 0.1243 | 0.0 |
| 56 | 2.51 | 8.9 | 0.035 | 0.1278 | 0.0 |
| 57 | 2.53 | 8.9 | 0.073 | 0.1399 | 0.0 |
| 58 | 2.54 | 8.9 | 0.051 | 0.1510 | 0.0 |
| 59 | 2.57 | 8.9 | 0.113 | 0.1439 | 0.1 |
| 60 | 2.60 | 8.8 | 0.160 | 0.1518 | 0.1 |
| 61 | 2.63 | 8.8 | 0.127 | 0.1765 | 0.1 |
| 62 | 2.65 | 8.8 | 0.192 | 0.1658 | 0.3 |
| 63 | 2.69 | 8.8 | 0.210 | 0.1048 | 0.3 |
| 64 | 2.71 | 8.8 | 0.169 | 0.0978 | 0.2 |
| 65 | 2.78 | 8.8 | 0.254 | 0.0989 | 0.4 |
| 66 | 2.83 | 8.8 | 0.231 | 0.1032 | 0.4 |
| 67 | 2.87 | 8.8 | 0.286 | 0.0971 | 0.6 |
| 68 | 2.96 | 8.8 | 0.276 | 0.0853 | 0.6 |
| 69 | 3.03 | 8.8 | 0.144 | 0.0819 | 0.2 |
| 70 | 3.09 | 8.8 | 0.246 | 0.0701 | 0.6 |
| 71 | 3.16 | 8.8 | 0.130 | 0.0826 | 0.1 |
| 72 | 3.18 | 8.8 | 0.131 | 0.0911 | 0.2 |
| 73 | 3.23 | 8.8 | 0.165 | 0.0818 | 0.2 |
| 74 | 3.26 | 8.8 | 0.242 | 0.0698 | 0.5 |
| 75 | 3.30 | 8.8 | 0.131 | 0.0605 | 0.2 |
| 76 | 3.31 | 8.8 | 0.083 | 0.0588 | 0.1 |
| 77 | 3.32 | 8.8 | 0.055 | 0.0571 | 0.0 |
| 78 | 3.33 | 8.8 | 0.057 | 0.0578 | 0.0 |
| 79 | 3.34 | 8.8 | 0.061 | 0.0588 | 0.0 |
| 80 | 3.35 | 8.8 | 0.058 | 0.0613 | 0.0 |
| 81 | 3.36 | 8.8 | 0.067 | 0.0622 | 0.0 |
| 82 | 3.37 | 8.8 | 0.081 | 0.0622 | 0.1 |
| 83 | 3.39 | 8.8 | 0.081 | 0.0612 | 0.1 |
| 84 | 3.40 | 8.8 | 0.072 | 0.0589 | 0.1 |
| 85 | 3.41 | 8.8 | 0.075 | 0.0563 | 0.1 |
| 86 | 3.42 | 8.8 | 0.063 | 0.0549 | 0.0 |
| 87 | 3.44 | 8.8 | 0.071 | 0.0625 | 0.0 |
| 88 | 3.45 | 8.8 | 0.068 | 0.0715 | 0.0 |
| 89 | 3.47 | 8.7 | 0.070 | 0.0835 | 0.0 |
| 90 | 3.50 | 8.7 | 0.122 | 0.0991 | 0.1 |
| 91 | 3.53 | 8.7 | 0.086 | 0.1129 | 0.0 |
| 92 | 3.55 | 8.7 | 0.090 | 0.1114 | 0.1 |
| 93 | 3.57 | 8.7 | 0.105 | 0.0964 | 0.1 |
| 94 | 3.59 | 8.7 | 0.129 | 0.1093 | 0.1 |
| 95 | 3.64 | 8.7 | 0.177 | 0.1186 | 0.2 |
| 96 | 3.67 | 8.7 | 0.163 | 0.1272 | 0.2 |
| 97 | 3.70 | 8.7 | 0.176 | 0.1360 | 0.2 |
| 98 | 3.72 | 8.7 | 0.254 | 0.1391 | 0.4 |
| 99 | 3.91 | 8.7 | 0.601 | 0.1284 | 2.0 |
| 100 | 3.99 | 8.7 | 0.609 | 0.1273 | 1.8 |
| 101 | 4.15 | 8.7 | 0.561 | 0.1332 | 1.4 |
| 102 | 4.22 | 8.6 | 0.621 | 0.1410 | 1.6 |
| 103 | 7.05 | 8.1 | 0.017 | 0.3445 | 0.0 |
| 104 | 7.05 | 8.1 | 0.015 | 0.3300 | 0.0 |
| 105 | 7.06 | 8.1 | 0.011 | 0.2537 | 0.0 |
| 106 | 7.06 | 8.1 | 0.013 | 0.2505 | 0.0 |
| 107 | 7.08 | 8.1 | 0.020 | 0.2628 | 0.0 |
| 108 | 7.08 | 8.1 | 0.017 | 0.2685 | 0.0 |
| 109 | 9.63 | 7.4 | 0.072 | the rule fails | 0.0 |
| 110 | 9.66 | 7.4 | 0.101 | 0.3966 | 0.0 |
| 111 | 9.69 | 7.4 | 0.051 | the rule fails | 0.0 |
| 112 | 9.71 | 7.4 | 0.130 | 0.3846 | 0.1 |
| 113 | 9.84 | 7.3 | 0.144 | 0.2163 | 0.1 |
| 114 | 9.90 | 7.3 | 0.188 | 0.1296 | 0.2 |
| 115 | 9.94 | 7.3 | 0.109 | 0.1814 | 0.1 |
| 116 | 9.98 | 7.3 | 0.186 | 0.1093 | 0.2 |
| 117 | 10.03 | 7.3 | 0.125 | 0.1939 | 0.1 |
| 118 | 10.05 | 7.3 | 0.116 | 0.1698 | 0.1 |
| 119 | 10.11 | 7.3 | 0.123 | 0.1239 | 0.1 |
| 120 | 10.15 | 7.2 | 0.147 | 0.1072 | 0.1 |
| 121 | 10.22 | 7.2 | 0.136 | 0.1222 | 0.1 |
| 122 | 10.26 | 7.2 | 0.085 | 0.2438 | 0.0 |
| 123 | 10.30 | 7.2 | 0.160 | 0.1927 | 0.1 |
| 124 | 10.32 | 7.2 | 0.149 | 0.2247 | 0.1 |
| 125 | 10.38 | 7.2 | 0.257 | 0.3632 | 0.1 |
| 126 | 10.42 | 7.2 | 0.249 | 0.3721 | 0.1 |

The heat capacity comes to 1.08 MJ/(m³ K), and the last column to 0.0639 W/(m K). The mean mode moves at 0.19 km/s and has a width of 0.13 THz, against a mean spacing between branches of 10.50/126 = 0.083 THz. Weighted by the particle conductivity, the median speed is 0.83 km/s, the median lifetime 2.2 ps and the median mean free path 1.6 nm.

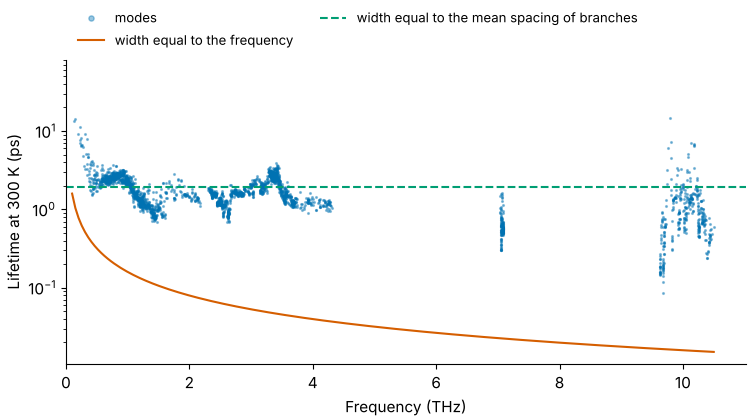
The lifetimes at 300 K of 2,500 modes of S2, picked at random from the mesh's distinct wave vectors. Modes below the dashed line overlap their neighbours, as do some above it where branches crowd. Below the solid line a mode would hardly oscillate, and none of those drawn lies there. The short lifetimes in flat branches from 9.6 THz up are probably artefacts of the rule for isotopes, which fails there.

#### The conductivity

Conductivities are in W/(m K). x, y and z are the Cartesian axes in which the conventional cell's unit vectors are a = (1.000, 0.000, 0.000), b = (0.000, 1.000, 0.000), c = (−0.101, 0.000, 0.995).

| T (K) | xx | yy | zz | yz | xz | xy | Mean as particles | Mean between branches | Mean in total | Width ÷ frequency, capped at 100%, mean by heat capacity |
| --- | --- | --- | --- | --- | --- | --- | --- | --- | --- | --- |
| 50 | 0.433 | 0.514 | 0.208 | 0.000 | 0.018 | 0.000 | 0.313 | 0.072 | 0.385 | 1.1% |
| 100 | 0.308 | 0.361 | 0.151 | 0.000 | 0.012 | 0.000 | 0.177 | 0.096 | 0.273 | 2.0% |
| 150 | 0.256 | 0.297 | 0.137 | 0.000 | 0.010 | 0.000 | 0.123 | 0.107 | 0.230 | 2.8% |
| 200 | 0.229 | 0.263 | 0.132 | 0.000 | 0.009 | 0.000 | 0.094 | 0.114 | 0.208 | 3.6% |
| 300 | 0.201 | 0.229 | 0.128 | 0.000 | 0.008 | 0.000 | 0.064 | 0.122 | 0.186 | 5.2% |
| 400 | 0.187 | 0.212 | 0.128 | 0.000 | 0.006 | 0.000 | 0.048 | 0.127 | 0.176 | 6.8% |
| 500 | 0.180 | 0.203 | 0.128 | 0.000 | 0.006 | 0.000 | 0.039 | 0.132 | 0.171 | 8.5% |
| 600 | 0.177 | 0.198 | 0.130 | 0.000 | 0.005 | 0.000 | 0.033 | 0.135 | 0.168 | 10.1% |
| 750 | 0.174 | 0.193 | 0.133 | 0.000 | 0.004 | 0.000 | 0.027 | 0.140 | 0.167 | 12.6% |
| 900 | 0.174 | 0.192 | 0.136 | 0.000 | 0.003 | 0.000 | 0.022 | 0.145 | 0.167 | 15.1% |

At 300 K the principal values are 0.127, 0.201 and 0.229, and the terms between branches give 66% of the mean. From 300 to 600 K the mean goes as T to the power −0.15, where particles with a classical heat capacity would give −1. The value at 50 K hangs on few modes, and is the least sure.

With the heat capacity C, the mean conductivity gives the diffusivity κ/C, which sets how fast a change of temperature spreads, and the effusivity √(κC), which sets how much heat a surface takes up.

| T (K) | κ (W/(m K)) | C (MJ/(m³ K)) | Diffusivity (mm²/s) | Effusivity (W √s/(m² K)) |
| --- | --- | --- | --- | --- |
| 100 | 0.273 | 0.874 | 0.312 | 490 |
| 300 | 0.186 | 1.08 | 0.172 | 450 |
| 600 | 0.168 | 1.12 | 0.150 | 430 |

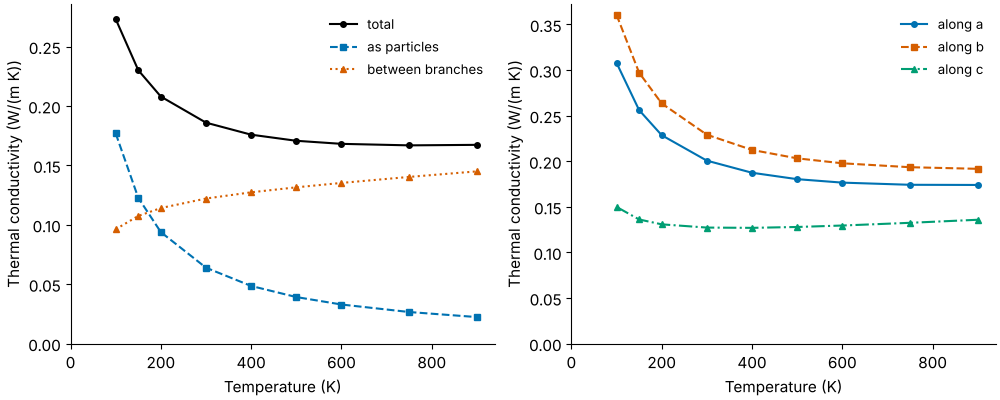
The lattice's thermal conductivity of S2, from the first run (on a mesh, with Lorentzian lines), as the mean over directions with its two parts (left), and in total along the conventional cell's axes (right).

#### Which phonons carry it

| Frequency (THz) | Particle conductivity at 300 K (mW/(m K)) |
| --- | --- |
| 0.00 to 0.53 | 22.4 |
| 0.53 to 1.05 | 7.3 |
| 1.05 to 1.58 | 4.5 |
| 1.58 to 2.10 | 13.8 |
| 2.10 to 2.63 | 0.8 |
| 2.63 to 3.15 | 3.6 |
| 3.15 to 3.68 | 2.5 |
| 3.68 to 4.20 | 6.5 |
| 4.20 to 4.73 | 1.0 |
| 4.73 to 5.25 | 0.0 |
| 5.25 to 5.78 | 0.0 |
| 5.78 to 6.30 | 0.0 |
| 6.30 to 6.83 | 0.0 |
| 6.83 to 7.35 | 0.0 |
| 7.35 to 7.88 | 0.0 |
| 7.88 to 8.40 | 0.0 |
| 8.40 to 8.93 | 0.0 |
| 8.93 to 9.45 | 0.0 |
| 9.45 to 9.98 | 0.6 |
| 9.98 to 10.50 | 0.9 |

| Mean free path up to (nm) | Share of the particle conductivity |
| --- | --- |
| 0.12 | 0.7% |
| 0.24 | 3.4% |
| 0.48 | 12.3% |
| 0.96 | 31.5% |
| 1.9 | 53.9% |
| 3.9 | 76.6% |
| 7.7 | 87.0% |
| 15 | 98.5% |

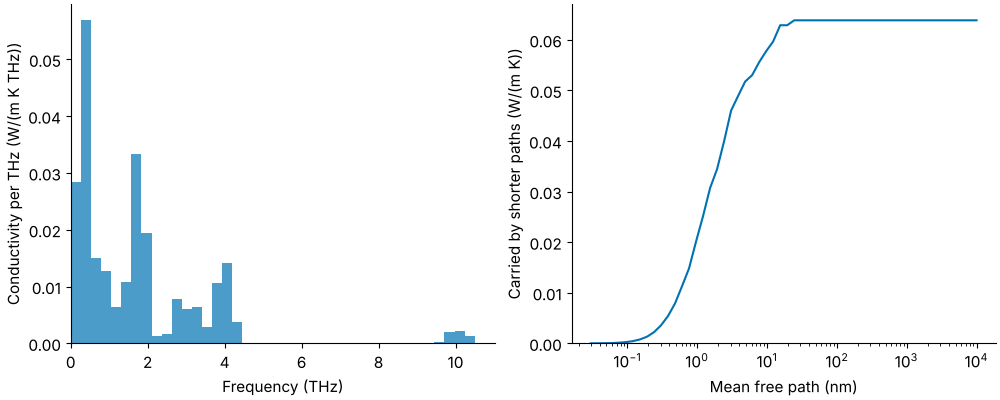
Which phonons of S2 carry the particle part of the conductivity at 300 K, by frequency (left) and accumulated over mean free path (right). Half of it comes from under 1.4 THz, and half from paths shorter than 1.6 nm.

Walls a distance L apart add a rate of about v/L to each mode. This is the mean conductivity with them, taking the terms between branches as unchanged, beside that of an isotopically pure crystal.

| T (K) | Large crystal | L = 10 nm | L = 30 nm | L = 100 nm | L = 1,000 nm | No isotopes |
| --- | --- | --- | --- | --- | --- | --- |
| 100 | 0.273 | 0.204 | 0.236 | 0.258 | 0.271 | unbounded in this theory |
| 300 | 0.186 | 0.173 | 0.180 | 0.184 | 0.186 | unbounded in this theory |
| 600 | 0.168 | 0.164 | 0.167 | 0.168 | 0.168 | unbounded in this theory |

#### Convergence

At 300 K, as means over directions in W/(m K):

| Run | Wave vectors | Range of the constants (Å) | As particles | Between branches | Total |
| --- | --- | --- | --- | --- | --- |
| Main | 126 | 6.62 | 0.064 | 0.122 | 0.186 |
| Coarser mesh | 40 | 6.62 | 0.051 | 0.124 | 0.175 |
| Coarser mesh and shorter range | 40 | 5.43 | 0.054 | 0.124 | 0.178 |

The runs' differences give an error bar on the mean at 300 K. Where the finer mesh gives more, what a mesh misses is taken to go as its spacing.

| Source | Arithmetic | Change (W/(m K)) |
| --- | --- | --- |
| Mesh, carried on to an endless one | (0.186 − 0.175)/(∛(126/40) − 1) | 0.024 |
| Range of the constants | 0.178 − 0.175 | 0.003 |

The root of the sum of their squares is 0.024 W/(m K).

A finite mesh misses the longest sound waves, and relaxation times treat collisions that keep the crystal momentum as if they resisted the flow. Both tend to make the value too low, and leaving out four-phonon scattering and defects makes it too high.

### The polymorph's values

At 300 K the mean is 0.186 ± 0.024 W/(m K). That bar is the mean's alone, and covers the mesh and the range of the third-order constants, but those constants weren't tested against DFT for S2. It doesn't cover the harmonic supercell's size, four-phonon scattering, the shift of frequencies with temperature or defects, which may matter more.

At 300 K S2 conducts 0.201, 0.229 and 0.127 W/(m K) along its conventional axes a, b and c. Half of its particle part comes from mean free paths under 1.6 nm, and grains of 30 nm would bring the mean down to 0.180 W/(m K).

The formula for the coherence counts beating within one layer, chain or molecular unit as flow, even where no force joins that unit to the next. So it can overstate the conductivity across weak bonds, and with it the mean, which the bar doesn't cover. In S2 43% of the rms force at 300 K isn't harmonic, so its values at that temperature and above are rough. No separate long-range electric term is added to the phonons, so the splitting of longitudinal from transverse optical modes is missing at Γ and rough near it. The values are for a perfect crystal, and assume that the phase survives at each temperature.

The terms between branches here have Lorentzian lines, which overstate the pairs of modes that lie far apart in frequency. A rough test took the modes as damped oscillators instead, with 16 wave vectors, a small supercell and the widths found before. At 300 K it lowers the mean conductivity of S2 by 7%, or 10% in the worst direction. So the values with Lorentzians are probably too high by about that much, which their bars don't cover.

Further known sources of error: the Lorentzian lines, which overstate the terms between branches.

## Powder patterns and thermal motion of polymorph S2

DFT here is VASP in r²SCAN+rVV10.

The phonons here are calculated in the learned interatomic potential that was used for the structure search.

A powder pattern is how a laboratory would recognise the phase. The lines' places follow from the cell by Bragg's law, λ = 2d sin θ, and their strengths from the structure factor F = Σ f·exp(−2π² g·U·g)·exp(2πi g·r), summed over the atoms. Here g is the reciprocal vector of length 1/d, r an atom's place, U its tensor of mean square displacements, and f its scattering strength. For X-rays f starts at the atomic number and falls with sin θ/λ, and for neutrons it's a fixed length, which doesn't grow with the atomic number. Both come from standard tables for neutral, natural atoms. The wavelength is set to λ = 1.5406 Å (copper Kα₁) throughout.

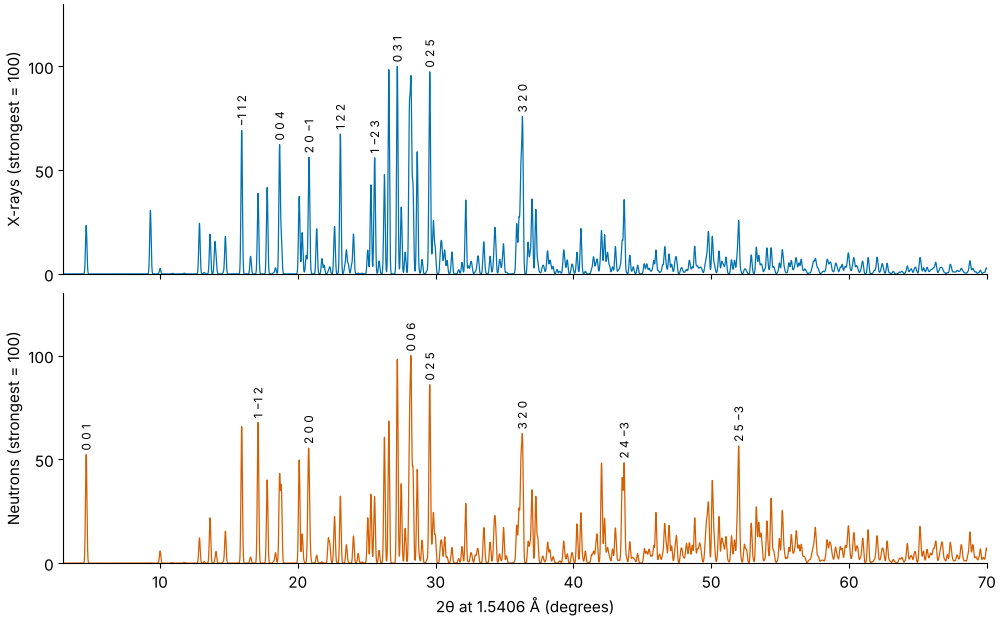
The calculated powder pattern of S2, for X-rays (top) and neutrons (bottom). Lines are given a full width of 0.12°, and some strong peaks are labelled, in the conventional cell of S2, by the reflection that adds the most at their top.

### Polymorph S2

DFT's static cell, in P1, has a = 8.462, b = 9.856 and c = 18.696 Å, with α = 90.0°, β = 96.0° and γ = 90.0°. The thermal strain comes from the learned potential's phonons in twelve strained cells. To first order it is the elastic compliance times Σ E·γ/V, where E is a mode's energy with its zero-point part, γ its Grüneisen tensor and V the volume. At 300 K that gives 1.52%, 1.13% and 2.04% along a, b and c. The cell then has a = 8.590, b = 9.968 and c = 19.078 Å, with α = 90.0°, β = 95.8° and γ = 90.0°, which is 4.8% larger in volume. The fractional coordinates are left as DFT's.

#### Thermal motion

An atom of mass m has U = Σ E·e·e*/(m·ω²), averaged over the mesh's wave vectors and summed over the branches, where E is a mode's energy with its zero-point part and e the atom's part of its eigenvector. These come from the learned potential's harmonic phonons, on a mesh of 10×8×4. A finite mesh misses a little of the longest waves' motion. At 300 K the distinct sites have the following, in Å², with B = 8π²U for the mean.

| Element and Wyckoff letter | x | y | z | Least U | Middle | Greatest | Mean U | B |
| --- | --- | --- | --- | --- | --- | --- | --- | --- |
| Ge a | 0.8680 | 0.8556 | 0.7284 | 0.0299 | 0.0389 | 0.0411 | 0.0366 | 2.89 |
| Ge a | 0.2832 | 0.3546 | 0.2847 | 0.0300 | 0.0387 | 0.0412 | 0.0366 | 2.89 |
| Ge a | 0.7834 | 0.9023 | 0.2845 | 0.0293 | 0.0372 | 0.0438 | 0.0368 | 2.90 |
| Ge a | 0.3676 | 0.4021 | 0.7283 | 0.0294 | 0.0372 | 0.0438 | 0.0368 | 2.91 |
| Ge a | 0.8205 | 0.2657 | 0.4861 | 0.0303 | 0.0418 | 0.0502 | 0.0408 | 3.22 |
| Ge a | 0.3279 | 0.7658 | 0.5265 | 0.0304 | 0.0416 | 0.0502 | 0.0407 | 3.22 |
| Br a | 0.8648 | 0.6246 | 0.7289 | 0.0315 | 0.0742 | 0.0892 | 0.0650 | 5.13 |
| Br a | 0.4877 | 0.4394 | 0.2281 | 0.0346 | 0.0693 | 0.0840 | 0.0626 | 4.94 |
| Br a | 0.2867 | 0.1236 | 0.2833 | 0.0316 | 0.0742 | 0.0893 | 0.0650 | 5.13 |
| Br a | 0.6630 | 0.9393 | 0.7852 | 0.0347 | 0.0693 | 0.0838 | 0.0626 | 4.94 |
| Br a | 0.6021 | 0.3292 | 0.7910 | 0.0354 | 0.0577 | 0.0836 | 0.0589 | 4.65 |
| Br a | 0.7780 | 0.0412 | 0.0737 | 0.0300 | 0.0334 | 0.0375 | 0.0336 | 2.65 |
| Br a | 0.3728 | 0.5410 | 0.9392 | 0.0302 | 0.0331 | 0.0377 | 0.0336 | 2.66 |
| Br a | 0.9913 | 0.8190 | 0.2294 | 0.0366 | 0.0730 | 0.0833 | 0.0643 | 5.08 |
| Br a | 0.2355 | 0.7719 | 0.0935 | 0.0269 | 0.0320 | 0.0419 | 0.0336 | 2.65 |
| Br a | 0.1596 | 0.3183 | 0.7830 | 0.0365 | 0.0731 | 0.0835 | 0.0644 | 5.08 |
| Br a | 0.5490 | 0.8287 | 0.2219 | 0.0352 | 0.0577 | 0.0838 | 0.0589 | 4.65 |
| Br a | 0.7927 | 0.8172 | 0.3984 | 0.0356 | 0.0554 | 0.1011 | 0.0640 | 5.06 |
| Br a | 0.0476 | 0.4263 | 0.2227 | 0.0345 | 0.0542 | 0.0839 | 0.0575 | 4.54 |
| Br a | 0.8557 | 0.9359 | 0.6137 | 0.0373 | 0.0880 | 0.0900 | 0.0717 | 5.66 |
| Br a | 0.1037 | 0.9268 | 0.7906 | 0.0343 | 0.0541 | 0.0841 | 0.0575 | 4.54 |
| Br a | 0.2950 | 0.4342 | 0.3996 | 0.0373 | 0.0880 | 0.0899 | 0.0717 | 5.66 |
| Br a | 0.7356 | 0.4833 | 0.0942 | 0.0264 | 0.0317 | 0.0415 | 0.0332 | 2.62 |
| Br a | 0.8734 | 0.7129 | 0.9391 | 0.0301 | 0.0335 | 0.0379 | 0.0338 | 2.67 |
| Br a | 0.4154 | 0.9830 | 0.9188 | 0.0263 | 0.0317 | 0.0415 | 0.0332 | 2.62 |
| Br a | 0.9152 | 0.2716 | 0.9193 | 0.0270 | 0.0320 | 0.0418 | 0.0336 | 2.65 |
| Br a | 0.8025 | 0.4403 | 0.4055 | 0.0394 | 0.0701 | 0.0843 | 0.0646 | 5.10 |
| Br a | 0.1108 | 0.6353 | 0.5416 | 0.0394 | 0.0607 | 0.0634 | 0.0545 | 4.30 |
| Br a | 0.0381 | 0.1356 | 0.4712 | 0.0396 | 0.0606 | 0.0634 | 0.0545 | 4.30 |
| Br a | 0.3464 | 0.9404 | 0.6073 | 0.0393 | 0.0701 | 0.0841 | 0.0645 | 5.09 |
| Br a | 0.2995 | 0.8543 | 0.4126 | 0.0319 | 0.0935 | 0.1144 | 0.0799 | 6.31 |
| Br a | 0.5939 | 0.1383 | 0.4709 | 0.0412 | 0.0564 | 0.0679 | 0.0552 | 4.36 |
| Br a | 0.8482 | 0.3543 | 0.6000 | 0.0318 | 0.0937 | 0.1148 | 0.0801 | 6.32 |
| Br a | 0.5550 | 0.6391 | 0.5413 | 0.0415 | 0.0564 | 0.0679 | 0.0552 | 4.36 |
| Br a | 0.3584 | 0.3174 | 0.6143 | 0.0356 | 0.0554 | 0.1010 | 0.0640 | 5.06 |
| Br a | 0.2774 | 0.2133 | 0.0736 | 0.0304 | 0.0331 | 0.0380 | 0.0338 | 2.67 |
| Br a | 0.3662 | 0.6330 | 0.7298 | 0.0318 | 0.0474 | 0.0785 | 0.0526 | 4.15 |
| Br a | 0.7837 | 0.1331 | 0.2831 | 0.0318 | 0.0474 | 0.0785 | 0.0526 | 4.15 |
| Ba a | 0.5827 | 0.7665 | 0.0345 | 0.0212 | 0.0244 | 0.0546 | 0.0334 | 2.64 |
| Ba a | 0.5682 | 0.2665 | 0.9784 | 0.0212 | 0.0243 | 0.0546 | 0.0334 | 2.64 |
| Ba a | 0.0681 | 0.9882 | 0.9779 | 0.0211 | 0.0243 | 0.0541 | 0.0332 | 2.62 |
| Ba a | 0.0826 | 0.4883 | 0.0350 | 0.0211 | 0.0243 | 0.0541 | 0.0332 | 2.62 |

| T (K) | Mean U of Ge | Mean U of Br | Mean U of Ba |
| --- | --- | --- | --- |
| 0 | 0.0026 | 0.0039 | 0.0023 |
| 100 | 0.0131 | 0.0189 | 0.0113 |
| 200 | 0.0255 | 0.0370 | 0.0223 |
| 300 | 0.0381 | 0.0553 | 0.0333 |
| 400 | 0.0506 | 0.0737 | 0.0443 |
| 600 | 0.0759 | 0.1104 | 0.0664 |
| 900 | 0.1137 | 0.1655 | 0.0996 |

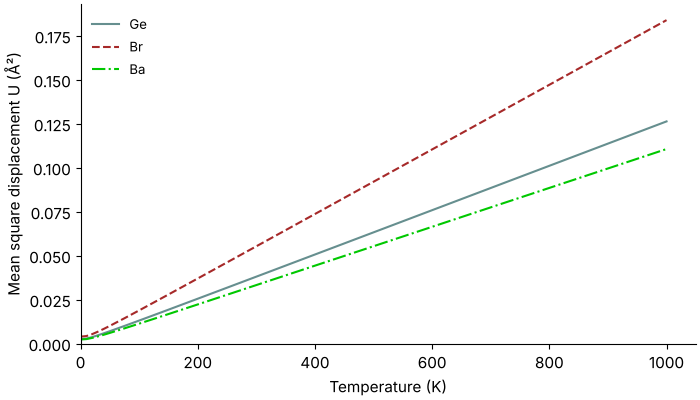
The harmonic mean square displacement along one direction in S2, averaged over directions and over each element's atoms. What remains at 0 K is zero-point motion.

#### The strongest X-ray line, worked through

For 2 0 −4, d = 3.3474 Å, so 2θ = 26.61° and sin θ/λ = 0.1494 per Å. Each element's sum is over its atoms in the calculated cell of 42, and holds their phases and thermal factors.

| Element | f (electrons) | Sum, real part | Imaginary part |
| --- | --- | --- | --- |
| Ge | 27.52 | −2.041 | −2.015 |
| Br | 30.12 | 12.830 | 12.762 |
| Ba | 47.88 | 2.170 | 2.171 |

Adding f times each sum gives |F| = 613.2 electrons. The line's strength is |F|² times the number of equivalent reflections, 2, times the Lorentz and polarisation factor (1 + cos²2θ)/(sin²θ·cos θ) = 34.9. Neutrons have the same form without the factor 1 + cos²2θ.

#### Lines

From 2θ = 3.1° to 70°, 762 distinct reflections reach 1% of the strongest for X-rays or for neutrons. These are the 150 strongest. Reflections that overlap are listed apart.

| h k l | d (Å) | 2θ (°) | Equivalents | X-ray F (electrons) | X-ray strength (strongest = 100) | Neutron F (fm) | Neutron strength (strongest = 100) |
| --- | --- | --- | --- | --- | --- | --- | --- |
| 0 0 1 | 18.9812 | 4.65 | 2 | 50.8 | 23.8 | 18.0 | 76.9 |
| 0 0 2 | 9.4906 | 9.31 | 2 | 116.7 | 31.2 | 1.5 | 0.1 |
| 0 1 −2 | 6.8765 | 12.86 | 2 | 102.8 | 12.6 | 17.1 | 9.1 |
| 0 1 2 | 6.8705 | 12.87 | 2 | 102.2 | 12.4 | 16.9 | 8.9 |
| 1 −1 0 | 6.4890 | 13.64 | 2 | 95.2 | 9.6 | 23.8 | 15.8 |
| 1 1 0 | 6.4876 | 13.64 | 2 | 97.0 | 10.0 | 24.3 | 16.4 |
| 0 0 3 | 6.3271 | 13.99 | 2 | 119.8 | 14.4 | 5.9 | 0.9 |
| 1 −1 1 | 6.0024 | 14.75 | 2 | 100.6 | 9.1 | 21.8 | 11.3 |
| 1 1 1 | 5.9993 | 14.75 | 2 | 101.3 | 9.3 | 21.9 | 11.5 |
| 1 1 −2 | 5.5588 | 15.93 | 2 | 213.7 | 35.2 | 48.6 | 48.4 |
| −1 1 2 | 5.5565 | 15.94 | 2 | 214.3 | 35.4 | 48.8 | 48.6 |
| 1 −1 2 | 5.1769 | 17.11 | 2 | 173.1 | 20.0 | 53.2 | 50.3 |
| 1 1 2 | 5.1736 | 17.13 | 2 | 172.6 | 19.8 | 53.0 | 50.0 |
| 0 2 0 | 4.9840 | 17.78 | 2 | 262.6 | 42.4 | 59.8 | 59.1 |
| 0 0 4 | 4.7453 | 18.68 | 2 | 335.8 | 62.7 | 63.8 | 60.9 |
| 1 1 −3 | 4.7145 | 18.81 | 2 | 126.3 | 8.8 | 42.4 | 26.6 |
| −1 1 3 | 4.7122 | 18.82 | 2 | 125.5 | 8.6 | 42.3 | 26.4 |
| 0 2 −2 | 4.4141 | 20.10 | 2 | 200.3 | 19.2 | 53.3 | 36.9 |
| 0 2 2 | 4.4110 | 20.11 | 2 | 201.1 | 19.3 | 53.5 | 37.1 |
| 1 −1 3 | 4.3676 | 20.32 | 2 | 148.0 | 10.2 | 28.7 | 10.5 |
| 1 1 3 | 4.3649 | 20.33 | 2 | 147.7 | 10.2 | 28.6 | 10.4 |
| 2 0 0 | 4.2734 | 20.77 | 2 | 145.1 | 9.4 | 63.5 | 49.1 |
| 2 0 −1 | 4.2619 | 20.83 | 2 | 340.2 | 51.4 | 59.7 | 43.3 |
| 1 −2 1 | 4.1547 | 21.37 | 2 | 161.8 | 11.0 | 15.6 | 2.8 |
| 1 2 1 | 4.1526 | 21.38 | 2 | 163.5 | 11.2 | 15.9 | 2.9 |
| 1 2 −2 | 3.9987 | 22.21 | 2 | 37.4 | 0.5 | 27.6 | 8.2 |
| −1 2 2 | 3.9970 | 22.22 | 2 | 40.0 | 0.6 | 28.2 | 8.5 |
| −2 1 1 | 3.9188 | 22.67 | 2 | 153.9 | 8.8 | 33.4 | 11.4 |
| 2 1 −1 | 3.9187 | 22.67 | 2 | 153.8 | 8.8 | 33.4 | 11.4 |
| 1 −2 2 | 3.8495 | 23.09 | 2 | 311.5 | 34.8 | 49.2 | 24.0 |
| 1 2 2 | 3.8468 | 23.10 | 2 | 312.0 | 34.8 | 49.3 | 24.1 |
| 1 −1 4 | 3.6991 | 24.04 | 2 | 173.3 | 9.9 | 32.6 | 9.8 |
| 1 1 4 | 3.6970 | 24.05 | 2 | 172.5 | 9.8 | 32.5 | 9.7 |
| 0 1 −5 | 3.5487 | 25.07 | 2 | 140.3 | 5.9 | 44.0 | 16.4 |
| 0 1 5 | 3.5466 | 25.09 | 2 | 139.7 | 5.9 | 43.8 | 16.2 |
| 2 −1 2 | 3.5167 | 25.31 | 2 | 271.5 | 21.8 | 54.0 | 24.3 |
| 2 1 2 | 3.5155 | 25.31 | 2 | 273.6 | 22.1 | 54.5 | 24.7 |
| 2 1 −3 | 3.4848 | 25.54 | 2 | 122.0 | 4.3 | 33.1 | 8.9 |
| −2 1 3 | 3.4841 | 25.55 | 2 | 123.2 | 4.4 | 33.4 | 9.1 |
| 1 −2 3 | 3.4798 | 25.58 | 2 | 298.9 | 25.8 | 45.5 | 16.9 |
| 1 2 3 | 3.4771 | 25.60 | 2 | 300.9 | 26.1 | 46.0 | 17.2 |
| 2 0 3 | 3.3868 | 26.29 | 2 | 405.6 | 44.9 | 105.4 | 85.8 |
| 2 0 −4 | 3.3474 | 26.61 | 2 | 613.2 | 100.0 | 115.1 | 100.0 |
| 0 3 −1 | 3.2734 | 27.22 | 2 | 442.2 | 49.6 | 93.4 | 63.1 |
| 1 2 −4 | 3.2733 | 27.22 | 2 | 71.3 | 1.3 | 35.8 | 9.2 |
| 0 3 1 | 3.2724 | 27.23 | 2 | 445.0 | 50.1 | 94.0 | 63.9 |
| −1 2 4 | 3.2711 | 27.24 | 2 | 70.9 | 1.3 | 35.6 | 9.2 |
| −2 2 1 | 3.2392 | 27.51 | 2 | 250.9 | 15.6 | 58.7 | 24.5 |
| 2 2 −1 | 3.2391 | 27.52 | 2 | 251.0 | 15.6 | 58.8 | 24.5 |
| 2 −1 3 | 3.2074 | 27.79 | 2 | 148.6 | 5.4 | 42.1 | 12.4 |
| 2 1 3 | 3.2061 | 27.80 | 2 | 149.6 | 5.4 | 42.3 | 12.4 |
| 2 1 −4 | 3.1737 | 28.09 | 2 | 366.3 | 31.8 | 75.7 | 39.0 |
| −2 1 4 | 3.1728 | 28.10 | 2 | 366.2 | 31.8 | 75.7 | 39.0 |
| 0 0 6 | 3.1635 | 28.19 | 2 | 400.3 | 37.7 | 102.5 | 71.1 |
| 2 −2 1 | 3.1586 | 28.23 | 2 | 372.8 | 32.6 | 80.1 | 43.3 |
| 2 2 1 | 3.1574 | 28.24 | 2 | 372.1 | 32.4 | 79.8 | 43.0 |
| 2 2 −2 | 3.1444 | 28.36 | 2 | 299.0 | 20.8 | 68.8 | 31.7 |
| −2 2 2 | 3.1439 | 28.37 | 2 | 297.5 | 20.6 | 68.5 | 31.3 |
| 1 −2 4 | 3.1124 | 28.66 | 2 | 370.0 | 31.1 | 72.4 | 34.4 |
| 1 2 4 | 3.1098 | 28.68 | 2 | 366.9 | 30.5 | 71.8 | 33.7 |
| 0 2 −5 | 3.0212 | 29.54 | 2 | 364.4 | 28.3 | 77.0 | 36.7 |
| 0 2 5 | 3.0187 | 29.57 | 2 | 362.8 | 28.0 | 76.7 | 36.3 |
| 0 1 −6 | 3.0161 | 29.59 | 2 | 361.5 | 27.7 | 74.8 | 34.6 |
| 0 1 6 | 3.0146 | 29.61 | 2 | 363.8 | 28.0 | 75.4 | 35.1 |
| 2 0 −5 | 2.9915 | 29.84 | 2 | 339.7 | 24.0 | 74.1 | 33.3 |
| 1 −3 2 | 2.9138 | 30.66 | 2 | 168.5 | 5.6 | 40.3 | 9.4 |
| 1 3 2 | 2.9121 | 30.68 | 2 | 167.6 | 5.5 | 40.1 | 9.3 |
| 1 −2 5 | 2.7796 | 32.18 | 2 | 267.4 | 12.7 | 50.8 | 13.6 |
| 2 2 −4 | 2.7794 | 32.18 | 2 | 184.4 | 6.0 | 39.3 | 8.1 |
| 1 2 5 | 2.7774 | 32.20 | 2 | 267.8 | 12.7 | 50.9 | 13.7 |
| 2 0 −6 | 2.6746 | 33.48 | 2 | 239.7 | 9.3 | 43.1 | 9.1 |
| 0 2 −6 | 2.6720 | 33.51 | 2 | 160.0 | 4.2 | 43.5 | 9.2 |
| 0 2 6 | 2.6699 | 33.54 | 2 | 157.4 | 4.0 | 42.9 | 9.0 |
| 0 1 −7 | 2.6171 | 34.24 | 2 | 117.3 | 2.1 | 41.9 | 8.3 |
| 0 1 7 | 2.6159 | 34.25 | 2 | 119.8 | 2.2 | 42.5 | 8.5 |
| 3 1 −3 | 2.6075 | 34.37 | 2 | 173.0 | 4.6 | 44.2 | 9.1 |
| −3 1 3 | 2.6073 | 34.37 | 2 | 171.6 | 4.5 | 43.9 | 9.0 |
| 3 −1 2 | 2.5668 | 34.93 | 2 | 202.9 | 6.1 | 50.0 | 11.3 |
| 3 1 2 | 2.5662 | 34.94 | 2 | 204.6 | 6.2 | 50.3 | 11.5 |
| 0 3 −5 | 2.5013 | 35.87 | 2 | 303.4 | 12.9 | 56.9 | 14.0 |
| 0 3 5 | 2.4992 | 35.90 | 2 | 302.8 | 12.8 | 56.8 | 13.9 |
| 2 −3 2 | 2.4898 | 36.04 | 2 | 268.5 | 10.0 | 57.5 | 14.1 |
| 2 3 2 | 2.4885 | 36.06 | 2 | 269.0 | 10.0 | 57.7 | 14.2 |
| −3 2 1 | 2.4806 | 36.18 | 2 | 387.6 | 20.6 | 74.7 | 23.7 |
| 3 2 −1 | 2.4804 | 36.18 | 2 | 388.7 | 20.7 | 74.9 | 23.8 |
| 2 3 −3 | 2.4782 | 36.22 | 2 | 156.2 | 3.3 | 46.9 | 9.3 |
| −2 3 3 | 2.4774 | 36.23 | 2 | 154.3 | 3.3 | 46.4 | 9.1 |
| 3 −2 0 | 2.4736 | 36.29 | 2 | 382.7 | 20.0 | 74.0 | 23.1 |
| 3 2 0 | 2.4731 | 36.30 | 2 | 383.2 | 20.0 | 74.1 | 23.2 |
| 0 4 −1 | 2.4711 | 36.33 | 2 | 380.1 | 19.7 | 71.3 | 21.5 |
| 0 4 1 | 2.4705 | 36.33 | 2 | 377.1 | 19.3 | 70.5 | 21.0 |
| 2 0 6 | 2.4285 | 36.99 | 2 | 420.1 | 23.1 | 99.3 | 40.2 |
| 3 −2 1 | 2.4260 | 37.03 | 2 | 257.8 | 8.7 | 42.5 | 7.4 |
| 3 2 1 | 2.4253 | 37.04 | 2 | 257.0 | 8.6 | 42.4 | 7.3 |
| 0 4 −2 | 2.4108 | 37.27 | 2 | 353.1 | 16.0 | 77.0 | 23.9 |
| 0 4 2 | 2.4098 | 37.28 | 2 | 352.5 | 16.0 | 76.9 | 23.8 |
| 2 0 −7 | 2.4015 | 37.42 | 2 | 215.2 | 5.9 | 66.1 | 17.4 |
| 0 3 6 | 2.2902 | 39.31 | 2 | 229.1 | 6.0 | 47.1 | 8.1 |
| 2 −3 4 | 2.2387 | 40.25 | 2 | 183.7 | 3.7 | 60.7 | 12.9 |
| 2 3 4 | 2.2371 | 40.28 | 2 | 185.7 | 3.7 | 61.3 | 13.1 |
| 2 3 −5 | 2.2238 | 40.53 | 2 | 325.5 | 11.3 | 72.1 | 18.0 |
| −2 3 5 | 2.2226 | 40.56 | 2 | 327.2 | 11.4 | 72.6 | 18.2 |
| 2 2 −7 | 2.1640 | 41.71 | 2 | 164.3 | 2.7 | 49.7 | 8.1 |
| 4 0 −1 | 2.1474 | 42.04 | 2 | 446.4 | 19.6 | 145.8 | 68.9 |
| 4 0 0 | 2.1367 | 42.26 | 2 | 438.6 | 18.7 | 98.5 | 31.1 |
| 0 0 9 | 2.1090 | 42.84 | 2 | 186.2 | 3.3 | 55.6 | 9.7 |
| 4 0 1 | 2.0999 | 43.04 | 2 | 301.7 | 8.5 | 60.4 | 11.3 |
| 2 −4 2 | 2.0773 | 43.53 | 2 | 228.9 | 4.8 | 85.5 | 22.3 |
| 2 4 2 | 2.0763 | 43.55 | 2 | 230.5 | 4.8 | 86.0 | 22.5 |
| 2 4 −3 | 2.0705 | 43.68 | 2 | 447.6 | 18.1 | 106.8 | 34.6 |
| −2 4 3 | 2.0699 | 43.70 | 2 | 446.6 | 18.0 | 106.6 | 34.4 |
| 2 0 −9 | 1.9716 | 46.00 | 2 | 333.5 | 8.9 | 94.4 | 24.7 |
| 2 3 −7 | 1.9469 | 46.61 | 2 | 282.9 | 6.2 | 62.6 | 10.6 |
| −2 3 7 | 1.9457 | 46.64 | 2 | 283.0 | 6.2 | 62.6 | 10.6 |
| 4 0 4 | 1.8788 | 48.41 | 2 | 243.8 | 4.3 | 61.7 | 9.7 |
| 0 1 −10 | 1.8649 | 48.79 | 2 | 295.5 | 6.1 | 72.6 | 13.2 |
| 0 1 10 | 1.8643 | 48.81 | 2 | 296.6 | 6.2 | 72.9 | 13.3 |
| 0 4 −7 | 1.8356 | 49.62 | 2 | 202.4 | 2.8 | 67.8 | 11.2 |
| 0 4 7 | 1.8340 | 49.67 | 2 | 203.7 | 2.8 | 68.2 | 11.3 |
| 2 −3 7 | 1.8304 | 49.78 | 2 | 353.1 | 8.4 | 81.0 | 15.9 |
| 2 3 7 | 1.8290 | 49.82 | 2 | 355.7 | 8.5 | 81.7 | 16.2 |
| 2 0 9 | 1.8200 | 50.08 | 2 | 511.7 | 17.3 | 149.1 | 53.3 |
| 2 0 −10 | 1.8033 | 50.57 | 2 | 397.1 | 10.2 | 112.4 | 29.8 |
| 4 3 0 | 1.7970 | 50.77 | 2 | 212.8 | 2.9 | 59.6 | 8.3 |
| 4 0 5 | 1.7868 | 51.08 | 2 | 328.7 | 6.8 | 80.5 | 15.1 |
| 0 2 −10 | 1.7744 | 51.46 | 2 | 214.7 | 2.9 | 61.5 | 8.7 |
| 0 2 10 | 1.7733 | 51.49 | 2 | 212.9 | 2.8 | 61.0 | 8.5 |
| 4 0 −7 | 1.7669 | 51.69 | 2 | 265.1 | 4.3 | 66.6 | 10.1 |
| 2 −5 2 | 1.7615 | 51.86 | 2 | 240.0 | 3.5 | 70.7 | 11.3 |
| 2 5 2 | 1.7607 | 51.89 | 2 | 243.8 | 3.6 | 71.9 | 11.7 |
| 2 5 −3 | 1.7573 | 52.00 | 2 | 410.7 | 10.3 | 114.0 | 29.3 |
| −2 5 3 | 1.7568 | 52.01 | 2 | 409.5 | 10.2 | 113.7 | 29.1 |
| 2 4 −7 | 1.7298 | 52.89 | 2 | 281.8 | 4.6 | 78.4 | 13.5 |
| −2 4 7 | 1.7287 | 52.92 | 2 | 279.1 | 4.6 | 77.7 | 13.2 |
| 2 −5 3 | 1.7185 | 53.26 | 2 | 344.3 | 6.8 | 97.5 | 20.6 |
| 2 5 3 | 1.7176 | 53.29 | 2 | 345.4 | 6.9 | 97.9 | 20.8 |
| 2 3 −9 | 1.6961 | 54.02 | 2 | 327.0 | 6.0 | 77.8 | 12.8 |
| −2 3 9 | 1.6950 | 54.06 | 2 | 325.8 | 5.9 | 77.6 | 12.7 |
| 0 5 −6 | 1.6873 | 54.33 | 2 | 348.7 | 6.7 | 107.1 | 24.1 |
| 0 5 6 | 1.6860 | 54.37 | 2 | 348.0 | 6.7 | 106.8 | 23.9 |
| 5 −1 1 | 1.6638 | 55.16 | 2 | 291.4 | 4.5 | 84.4 | 14.6 |
| 5 1 1 | 1.6636 | 55.17 | 2 | 288.6 | 4.4 | 83.6 | 14.3 |
| 2 −4 7 | 1.6465 | 55.79 | 2 | 239.5 | 3.0 | 69.4 | 9.7 |
| 2 4 7 | 1.6452 | 55.84 | 2 | 237.4 | 2.9 | 68.8 | 9.5 |
| 3 −5 4 | 1.5182 | 60.98 | 2 | 255.4 | 2.8 | 68.8 | 8.3 |
| 3 5 4 | 1.5173 | 61.02 | 2 | 255.0 | 2.8 | 68.6 | 8.3 |
| 6 0 −1 | 1.4313 | 65.12 | 2 | 322.6 | 3.8 | 86.5 | 11.9 |
| 4 0 9 | 1.4308 | 65.15 | 2 | 249.3 | 2.3 | 76.1 | 9.2 |
| 0 7 −4 | 1.3642 | 68.75 | 2 | 276.9 | 2.5 | 79.1 | 9.3 |
| 0 7 4 | 1.3636 | 68.79 | 2 | 276.0 | 2.5 | 78.8 | 9.2 |

### Limits

As a test, six supercells were drawn from the harmonic phonons' own distribution of displacements, with zero-point motion. This is the rms force that the harmonic constants miss in them, as a share of the whole, at the first of 100, 300 and 600 K where it passes 40%. The test's supercell is smaller than the phonons', and has harmonic constants of its own. A large share need not shift an element's mean frequency much.

| T (K) | All atoms of S2 | Ge | Br | Ba |
| --- | --- | --- | --- | --- |
| 300 | 43% | 32% | 49% | 37% |

Texture, absorption, anomalous scattering and diffuse scattering are left out. In S2 43% of the rms force at 300 K isn't harmonic, so its values at that temperature and above are rough. No separate long-range electric term is added to the phonons, so the splitting of longitudinal from transverse optical modes is missing at Γ and rough near it.

## Optical properties of Ba2Ge3Br16 in polymorph S2

It is one ordered structure, in space group P1.

#### Set-up

The cell has 42 atoms, and these vectors in Å, which fix the axes x, y and z and all fractional coordinates: a₁ = (8.4620, 0.0028, -0.0163); a₂ = (-0.0046, 9.8564, -0.0015); a₃ = (-1.9122, -0.0141, 18.5978). The ground state is that of r²SCAN+rVV10 in VASP, at 600 eV on a 2×2×1 mesh, with 348 valence electrons.

```
       N       E                     dE             d eps       ncg     rms          rms(c)
DAV:   1    -0.657165532755E+03   -0.65717E+03   -0.79192E+00  2168   0.130E+01    0.172E+00
DAV:   2    -0.657156933726E+03    0.85990E-02   -0.87259E-01  2760   0.512E+00    0.153E+00
DAV:   3    -0.657149565153E+03    0.73686E-02   -0.99662E-02  2864   0.128E+00    0.107E+00
DAV:   4    -0.657138352555E+03    0.11213E-01   -0.28805E-02  2640   0.800E-01    0.518E-01
DAV:   5    -0.657136847234E+03    0.15053E-02   -0.14590E-02  2728   0.372E-01    0.145E-01
DAV:   6    -0.657136325762E+03    0.52147E-03   -0.33038E-03  2920   0.190E-01    0.500E-02
DAV:   7    -0.657136336234E+03   -0.10472E-04   -0.93435E-04  2488   0.821E-02    0.445E-02
DAV:   8    -0.657136278106E+03    0.58128E-04   -0.85149E-05  1968   0.364E-02    0.270E-02
DAV:   9    -0.657136275452E+03    0.26543E-05   -0.75780E-05  1712   0.299E-02
   1 F= -.65713628E+03 E0= -.65713628E+03  d E =-.114427E-14
```

Its density was then held while many empty bands were found on other meshes. ε₂ is the sum of the squared dipoles of all the vertical transitions at each energy, integrated by tetrahedra, and ε₁ follows from it by the Kramers–Kronig relation. This treats electrons and holes as independent, so it has no excitons, no local fields and no transitions that need a phonon. These are the optical run's main settings.

```
ENCUT = 600
NBANDS = 597
ISMEAR = -5
SIGMA = 0.03
METAGGA = R2SCAN
LUSE_VDW = True
BPARAM = 11.95
CPARAM = 0.0093
ICHARG = 11
LOPTICS = True
OMEGAMAX = 120
NEDOS = 12001
CSHIFT = 1e-06
```

#### Convergence

On the 2×2×2 mesh VASP's real part begins with the static tensor:

```
  frequency dependent      REAL DIELECTRIC FUNCTION (independent particle, no local field effects) density-density
     E(ev)        X           Y           Z          XY          YZ          ZX
    0.000000    3.559303    3.504045    3.519122   -0.000340   -0.000364   -0.001913
```

On the 3×2×2 mesh VASP's real part begins with the static tensor:

```
  frequency dependent      REAL DIELECTRIC FUNCTION (independent particle, no local field effects) density-density
     E(ev)        X           Y           Z          XY          YZ          ZX
    0.000000    3.578156    3.514403    3.533520    0.000774    0.000318   -0.000267
```

| Mesh | Distinct points | Bands | Complete to (eV) | Least direct gap (eV) | ε₁(0) along x | Along y | Along z | Mean |
| --- | --- | --- | --- | --- | --- | --- | --- | --- |
| 2×2×2 | 8 | 608 | 24.39 | 2.969 | 3.559 | 3.504 | 3.519 | 3.527 |
| 3×2×2 | 8 | 608 | 24.5 | 2.969 | 3.578 | 3.514 | 3.534 | 3.542 |

A run is complete up to its top band's lowest level, measured from the valence top. VASP rounds the number of bands up to suit its processors, so two meshes can have unlike numbers. The finer mesh is the one used from here on. As a check, the static limit was also summed directly from the dipoles at the mesh's points, as ε = 1 + (8π e²/V) Σ w r²/ΔE, where r² is the squared dipole as a mean over x, y and z, with e² = 14.400 eV Å, V = 1550.83 Å³ and w each point's weight with its spins. That gives 3.526, against 3.542 from VASP. Up to 22 eV, where both runs are complete, this sum is 3.502 on the coarser mesh and 3.500 on the finer. The table shows how this sum and the oscillator strengths build up with the transitions' energy.

| Up to (eV) | ε₁(0) so far | Electrons' worth of strength |
| --- | --- | --- |
| 3 | 1.003 | 0.03 |
| 4 | 1.203 | 2.95 |
| 5 | 1.343 | 5.98 |
| 6 | 1.396 | 7.93 |
| 7 | 1.893 | 32.24 |
| 8 | 2.271 | 55.79 |
| 9 | 2.444 | 69.71 |
| 10 | 2.719 | 97.84 |
| 12 | 3.045 | 141.02 |
| 14 | 3.236 | 176.93 |
| 16 | 3.327 | 199.84 |
| 18 | 3.418 | 229.43 |
| 20 | 3.474 | 251.87 |
| 22 | 3.500 | 264.34 |
| 24 | 3.513 | 272.16 |
| 26 | 3.520 | 276.79 |
| 28 | 3.522 | 278.42 |
| 30 | 3.522 | 279.24 |
| all | 3.526 | 284.64 |

A complete set of bands would give about the cell's 348 electrons, so 63 are missing, all in transitions above 24.5 eV. One electron's strength at the energy ΔE adds (4π e² ħ²/mV)/ΔE² = 0.89 eV²/ΔE² to the static permittivity. So the permittivity here is too low, by at most 63 × 0.89/24.5² = 0.09, and by less as far as those transitions lie higher.

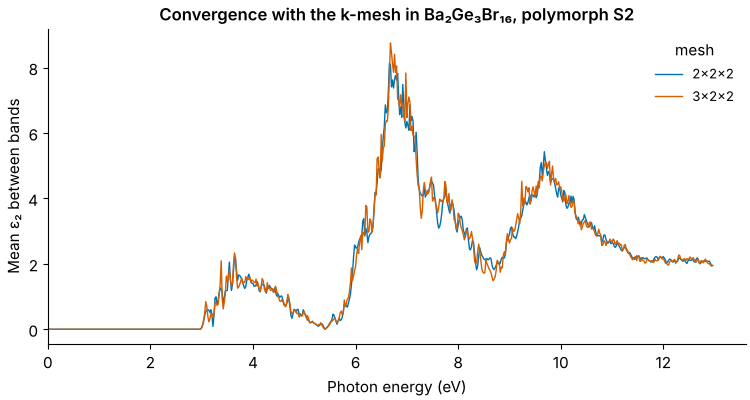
The mean ε₂ of transitions between bands on each k-mesh, as calculated, with no shift and no further smoothing.

#### The gap

The band edges were sought on the finer mesh and in a further run at the held density, at Γ and at the band edges' own points. These are VASP's levels in eV round the gap, where the edges and the least direct gap lie.

```
 k-point     2 :      -0.3333    0.3333    0.5000
  band No.  band energies     occupation
    173      -1.1952      2.00000
    174      -1.1866      2.00000
    175       1.9123      0.00000
    176       1.9158      0.00000
 k-point     1 :       0.0000    0.0000    0.0000
  band No.  band energies     occupation
    173      -1.3207      2.00000
    174      -1.2058      2.00000
    175       1.7633      0.00000
    176       1.8456      0.00000
```

So r²SCAN+rVV10 has the valence top at (-0.333, 0.333, 0.5) and the conduction bottom at Γ, and its gap is 1.7633 − (-1.1866) = 2.950 eV. The least direct gap is 2.969 eV, at Γ.

A semilocal functional tends to make gaps too narrow, so the levels were calculated again in the hybrid HSE06. A gap needs fewer k-points than a spectrum does. It was run at 500 eV on a 2×2×1 mesh, with the band edges' own points added at no weight where the mesh lacks them. r²SCAN was run first with the same settings and no rVV10, to give the starting orbitals and a gap to compare with.

```
 k-point     5 :      -0.3333    0.3333    0.5000
  band No.  band energies     occupation
    173      -1.1844      2.00000
    174      -1.1752      2.00000
    175       1.9253      0.00000
    176       1.9291      0.00000
 k-point     1 :       0.0000    0.0000    0.0000
  band No.  band energies     occupation
    173      -1.3092      2.00000
    174      -1.1940      2.00000
    175       1.7865      0.00000
    176       1.8619      0.00000
```

Its gap is 1.7865 − (-1.1752) = 2.962 eV, and its least direct gap among these few points 2.981 eV. The hybrid then took these settings and cycles.

```
ENCUT = 500
NBANDS = 192
GGA = PE
LHFCALC = True
HFSCREEN = 0.20787
PRECFOCK = Fast
```

```
       N       E                     dE             d eps       ncg     rms          rms(c)
DAV:   1    -0.168738052826E+03   -0.16874E+03   -0.71555E+00  2480   0.133E+01    0.329E+00
DAV:   2    -0.168807161665E+03   -0.69109E-01   -0.46984E-01  2816   0.275E+00    0.201E+00
DAV:   3    -0.168809648527E+03   -0.24869E-02   -0.40419E-02  3568   0.105E+00    0.165E+00
DAV:   4    -0.168809361315E+03    0.28721E-03   -0.39608E-03  2000   0.253E-01    0.124E+00
DAV:   5    -0.168809399835E+03   -0.38520E-04   -0.12944E-03  1264   0.170E-01    0.925E-01
DAV:   6    -0.168809517044E+03   -0.11721E-03   -0.69641E-04  1200   0.183E-01    0.693E-01
DAV:   7    -0.168809647593E+03   -0.13055E-03   -0.69114E-04  1200   0.167E-01
   1 F= -.16880965E+03 E0= -.16880965E+03  d E =-.160953E-11
```

These are its levels at every point that was run.

```
 k-point     1 :       0.0000    0.0000    0.0000
  band No.  band energies     occupation
    173      -1.7667      2.00000
    174      -1.6392      2.00000
    175       2.1266      0.00000
    176       2.2389      0.00000
 k-point     2 :       0.5000    0.0000    0.0000
  band No.  band energies     occupation
    173      -1.6544      2.00000
    174      -1.6536      2.00000
    175       2.3359      0.00000
    176       2.3401      0.00000
 k-point     3 :       0.0000    0.5000    0.0000
  band No.  band energies     occupation
    173      -1.6387      2.00000
    174      -1.6382      2.00000
    175       2.2391      0.00000
    176       2.2403      0.00000
 k-point     4 :       0.5000    0.5000    0.0000
  band No.  band energies     occupation
    173      -1.6448      2.00000
    174      -1.6443      2.00000
    175       2.3312      0.00000
    176       2.3329      0.00000
 k-point     5 :      -0.3333    0.3333    0.5000
  band No.  band energies     occupation
    173      -1.6394      2.00000
    174      -1.6255      2.00000
    175       2.3047      0.00000
    176       2.3091      0.00000
```

The valence top lies at (-0.333, 0.333, 0.5) and the conduction bottom at Γ, so the gap is 2.1266 − (-1.6255) = 3.752 eV. Among these points the least direct gap is 3.766 eV, at Γ. At the same settings the hybrid thus changes the gap by +0.790 eV. Those settings, with no rVV10, a lower cutoff and fewer points, take the gap from r²SCAN+rVV10's 2.950 to 2.962 eV, which no error bar here covers. Against the gap of the spectrum's own bands, HSE06's lies 3.7521 − 2.9499 = 0.8022 eV higher. Moving all their empty levels up by that puts their least direct gap at 2.969 + 0.802 = 3.77 eV.

For an error bar both were run again on a 2×1×1 mesh. First r²SCAN, then HSE06:

```
 k-point     3 :      -0.3333    0.3333    0.5000
  band No.  band energies     occupation
    173      -1.1833      2.00000
    174      -1.1743      2.00000
    175       1.9277      0.00000
    176       1.9313      0.00000
 k-point     1 :       0.0000    0.0000    0.0000
  band No.  band energies     occupation
    173      -1.3070      2.00000
    174      -1.1935      2.00000
    175       1.7881      0.00000
    176       1.8646      0.00000
```

```
 k-point     3 :      -0.3333    0.3333    0.5000
  band No.  band energies     occupation
    173      -1.6361      2.00000
    174      -1.6224      2.00000
    175       2.3048      0.00000
    176       2.3094      0.00000
 k-point     1 :       0.0000    0.0000    0.0000
  band No.  band energies     occupation
    173      -1.7714      2.00000
    174      -1.6388      2.00000
    175       2.1313      0.00000
    176       2.2439      0.00000
```

Here the gaps are 1.7881 − (-1.1743) = 2.962 eV and 2.1313 − (-1.6224) = 3.754 eV, so the hybrid's change is +0.791 eV. HSE06's gaps on the two meshes differ by |3.7521 − 3.7537| = 0.0016 eV.

Heavy atoms' orbitals make up part of the band edges, so r²SCAN was also run with spinors and spin–orbit coupling, self-consistently on a 2×2×1 mesh with the band edges' own points added. Without the coupling it gave edges that are already printed above. These are the edges with it, where each level holds one electron.

```
 k-point     1 :       0.0000    0.0000    0.0000
  band No.  band energies     occupation
    345      -1.1683      1.00000
    346      -1.1683      1.00000
    347      -1.0846      1.00000
    348      -1.0846      1.00000
    349       1.7951      0.00000
    350       1.7951      0.00000
    351       1.8733      0.00000
    352       1.8733      0.00000
```

The gap goes from 1.7865 − (-1.1752) = 2.962 eV to 1.7951 − (-1.0846) = 2.880 eV, a change of -0.082 eV. Added to HSE06's gap, that gives 3.67 eV. The spectrum below leaves the coupling out.

#### Which transitions are allowed

A transition's oscillator strength along an axis is f = ΔE |r|² / (ħ²/2m), with r the dipole between its two states, read from VASP's file WAVEDER. It is added up over degenerate levels, for one spin. ħ²/2m is 3.810 eV Å². Here and below, physical constants are CODATA's. V1 is the highest filled band and C1 the lowest empty one. Here a transition counts as allowed if f reaches 0.05 along some axis, as forbidden if it stays under 0.001, and as weak in between. These are the lowest at the points of the further run, among those from at most the 11 highest filled bands to at most the 7 lowest empty ones, with r²SCAN+rVV10's own energies.

At Γ:

| ΔE (eV) | From | To | r² along x, y, z (Å²) | f along x | f along y | f along z | Kind |
| --- | --- | --- | --- | --- | --- | --- | --- |
| 2.969 | V1 (Br p 98%) | C1 (Br p 55% and Ge s 33%) | 0.0027, 0.0000, 0.7525 | 0.0021 | 0.0000 | 0.5864 | allowed |
| 3.051 | V1 (Br p 98%) | C2 (Br p 56% and Ge s 35%) | 0.0000, 0.0011, 0.0000 | 0.0000 | 0.0009 | 0.0000 | forbidden |
| 3.084 | V2 (Br p 96%) | C1 (Br p 55% and Ge s 33%) | 0.0000, 0.0940, 0.0000 | 0.0000 | 0.0761 | 0.0000 | allowed |
| 3.115 | V3 (Br p 97%) | C1 (Br p 55% and Ge s 33%) | 0.0000, 0.0001, 0.0000 | 0.0000 | 0.0001 | 0.0000 | forbidden |
| 3.122 | V4 (Br p 97%) | C1 (Br p 55% and Ge s 33%) | 0.2803, 0.0000, 0.0069 | 0.2296 | 0.0000 | 0.0057 | allowed |
| 3.137 | V5 (Br p 97%) | C1 (Br p 55% and Ge s 33%) | 0.0158, 0.0000, 0.0011 | 0.0130 | 0.0000 | 0.0009 | weak |
| 3.166 | V2 (Br p 96%) | C2 (Br p 56% and Ge s 35%) | 0.0000, 0.0000, 0.0031 | 0.0000 | 0.0000 | 0.0026 | weak |
| 3.176 | V6 (Br p 98%) | C1 (Br p 55% and Ge s 33%) | 0.0000, 0.0005, 0.0000 | 0.0000 | 0.0004 | 0.0000 | forbidden |
| 3.197 | V3 (Br p 97%) | C2 (Br p 56% and Ge s 35%) | 0.0048, 0.0000, 0.0567 | 0.0040 | 0.0000 | 0.0476 | weak |
| 3.204 | V4 (Br p 97%) | C2 (Br p 56% and Ge s 35%) | 0.0000, 0.0006, 0.0000 | 0.0000 | 0.0005 | 0.0000 | forbidden |
| 3.206 | V1 (Br p 98%) | C3 (Br p 58% and Ge s 35%) | 0.0000, 0.0119, 0.0000 | 0.0000 | 0.0100 | 0.0000 | weak |
| 3.210 | V7 (Br p 96%) | C1 (Br p 55% and Ge s 33%) | 0.0000, 0.0000, 0.0000 | 0.0000 | 0.0000 | 0.0000 | forbidden |

At (-0.333, 0.333, 0.5):

| ΔE (eV) | From | To | r² along x, y, z (Å²) | f along x | f along y | f along z | Kind |
| --- | --- | --- | --- | --- | --- | --- | --- |
| 3.099 | V1 (Br p 98%) | C1 (Br p 57% and Ge s 35%) | 0.0154, 0.0002, 0.0114 | 0.0125 | 0.0002 | 0.0093 | weak |
| 3.102 | V1 (Br p 98%) | C2 (Br p 57% and Ge s 35%) | 0.1045, 0.0021, 0.0002 | 0.0851 | 0.0017 | 0.0001 | allowed |
| 3.107 | V2 (Br p 98%) | C1 (Br p 57% and Ge s 35%) | 0.0254, 0.0005, 0.0010 | 0.0208 | 0.0004 | 0.0008 | weak |
| 3.111 | V2 (Br p 98%) | C2 (Br p 57% and Ge s 35%) | 0.0152, 0.0008, 0.0152 | 0.0124 | 0.0007 | 0.0124 | weak |
| 3.183 | V3 (Br p 98%) | C1 (Br p 57% and Ge s 35%) | 0.0023, 0.0006, 0.0514 | 0.0019 | 0.0005 | 0.0429 | weak |
| 3.186 | V3 (Br p 98%) | C2 (Br p 57% and Ge s 35%) | 0.0049, 0.0040, 0.0057 | 0.0041 | 0.0033 | 0.0047 | weak |
| 3.202 | V4 (Br p 97%) | C1 (Br p 57% and Ge s 35%) | 0.0015, 0.0012, 0.0083 | 0.0013 | 0.0010 | 0.0069 | weak |
| 3.205 | V4 (Br p 97%) | C2 (Br p 57% and Ge s 35%) | 0.0031, 0.0008, 0.0345 | 0.0026 | 0.0007 | 0.0290 | weak |
| 3.260 | V1 (Br p 98%) | C3 (Br p 58% and Ge s 34%) | 0.0348, 0.0014, 0.0107 | 0.0298 | 0.0012 | 0.0092 | weak |
| 3.262 | V1 (Br p 98%) | C4 (Br p 59% and Ge s 34%) | 0.0878, 0.0018, 0.0047 | 0.0751 | 0.0015 | 0.0041 | allowed |
| 3.268 | V2 (Br p 98%) | C3 (Br p 58% and Ge s 34%) | 0.0615, 0.0001, 0.0009 | 0.0528 | 0.0001 | 0.0007 | allowed |
| 3.271 | V2 (Br p 98%) | C4 (Br p 59% and Ge s 34%) | 0.0314, 0.0007, 0.0075 | 0.0269 | 0.0006 | 0.0064 | weak |

The lowest transition, at Γ, goes from Br p 98% to Br p 55% and Ge s 33%. It is allowed, with f = 0.586 along z.

#### The spectrum

These are rows of VASP's imaginary part, every 0.1 eV and then every 0.5, on the 3×2×2 mesh, from just under the gap, before any shift.

```
  frequency dependent IMAGINARY DIELECTRIC FUNCTION (independent particle, no local field effects) density-density
     E(ev)      X         Y         Z        XY        YZ        ZX
    2.700000    0.000000    0.000000    0.000000    0.000000    0.000000    0.000000
    2.800000    0.000000    0.000000    0.000000    0.000000    0.000000    0.000000
    2.900000    0.000000    0.000000    0.000000    0.000000    0.000000    0.000000
    3.000000    0.024951    0.002245    0.140552    0.000681    0.003938    0.005098
    3.100000    1.008685    0.170994    0.711316    0.004861   -0.014127    0.065743
    3.200000    0.608454    0.089185    0.507797   -0.009992   -0.026047    0.001537
    3.300000    1.209634    0.159334    0.879822   -0.006886   -0.023376   -0.060876
    3.400000    1.150052    0.159213    0.716799   -0.000396   -0.040903    0.028397
    3.500000    1.578493    0.714787    1.369581    0.019139    0.009267    0.212352
    3.600000    1.321670    1.615034    1.156673    0.022308   -0.001128   -0.019101
    3.700000    1.398937    0.941927    1.128755   -0.029712   -0.070234    0.155235
    3.800000    1.570191    1.296490    1.250953    0.030318   -0.017269    0.201276
    3.900000    1.775511    1.744946    1.483119   -0.001441    0.007032    0.000879
    4.000000    1.293502    1.437434    1.462996    0.004733    0.024965   -0.018630
    4.100000    1.318953    1.384695    1.430765   -0.023833    0.012434    0.051335
    4.200000    1.143784    1.350117    1.530279    0.035658    0.047531    0.187165
    4.300000    1.255058    1.082032    1.209243   -0.020892   -0.019980   -0.028419
    4.400000    0.966233    1.277733    1.006442   -0.055671   -0.025633   -0.154148
    4.500000    0.997080    1.313604    0.642939    0.037969   -0.011771   -0.137958
    4.600000    0.789517    1.078956    0.587307   -0.030867   -0.026526    0.061074
    4.700000    0.846905    0.777928    1.267940    0.012409   -0.028470   -0.035684
    4.800000    0.313989    0.612940    0.871080   -0.016292   -0.035506   -0.095334
    4.900000    0.365467    0.323915    0.343010   -0.011177    0.007772   -0.130882
    5.000000    0.668258    0.449900    0.543535    0.001421    0.017864   -0.130190
    5.100000    0.130749    0.209423    0.268315   -0.006503   -0.013700   -0.028617
    5.200000    0.159461    0.160731    0.185822   -0.005940   -0.001908    0.006734
    5.300000    0.148872    0.108170    0.053051    0.015201   -0.013351   -0.015344
    5.400000    0.000294    0.000733    0.000981    0.000027   -0.000033   -0.000198
    5.500000    0.131813    0.203550    0.287572    0.006652    0.006690   -0.038588
    5.600000    0.452392    0.428620    0.351005    0.005311   -0.006445    0.192548
    5.700000    0.649619    0.340673    0.698354   -0.017342    0.009022    0.274153
    5.800000    0.506863    0.395352    0.796996   -0.050651   -0.057785    0.151228
    5.900000    1.511645    0.815231    1.630251    0.032653    0.076599   -0.044437
    6.000000    1.553030    2.267473    2.162955   -0.000826    0.027758   -0.033890
    6.100000    3.737200    2.804619    2.583791    0.099050   -0.021462   -0.328262
    6.200000    4.013932    3.350870    3.984646   -0.058752    0.049724   -0.879393
    6.300000    3.103824    3.723998    3.218839    0.053150    0.058566   -0.227683
    6.400000    2.998099    4.882237    4.259969   -0.122948    0.085346   -0.339492
    6.500000    3.939346    6.258118   10.930584    0.108604    1.610786   -0.397607
    6.600000    5.911840    6.599655    6.167330   -0.025242    0.078142   -0.225666
    6.700000    7.450574    7.914872    9.833700    0.069125    0.274105   -0.514543
    6.800000    7.709282   10.194438    7.105872   -0.295902   -0.641594   -0.057117
    6.900000    6.817689    6.413848    6.608085    0.041337   -0.222011   -0.348827
    7.000000    7.072361    6.453323    6.044184    0.020720    0.110132   -0.000676
    7.100000    7.290585    6.260085    5.997555   -0.308391    0.329873   -0.266505
    7.200000    4.500421    5.523578    4.400790   -0.009369    0.015210    0.113473
    7.300000    3.747622    3.735547    3.231226   -0.013222   -0.010518   -0.009393
    7.400000    3.545341    4.675543    4.514174   -0.050024    0.053386    0.048629
    7.500000    3.493967    3.942414    3.669891    0.046342    0.062598   -0.033917
    7.600000    3.549194    3.577665    3.473389    0.094263   -0.003296    0.054067
    7.700000    4.280690    3.741130    3.420098   -0.006233   -0.069330    0.403371
    7.800000    4.502834    3.604225    3.951143   -0.035014   -0.000936    0.352110
    7.900000    3.760079    4.544390    3.317394   -0.026098   -0.020663    0.165724
    8.000000    4.211034    3.646570    2.969871    0.057476    0.115625    0.314993
    8.100000    2.854869    3.044689    2.784658    0.028832   -0.064892   -0.049389
    8.200000    2.938788    2.700358    2.818590   -0.061476   -0.052822    0.170848
    8.300000    3.105921    2.307693    2.319974   -0.033871    0.186920   -0.222444
    8.400000    2.808798    2.432189    2.704037   -0.027343   -0.064022   -0.678593
    8.500000    1.639677    1.835174    1.759093   -0.034757    0.077544   -0.153548
    8.600000    1.851015    2.108203    1.587941   -0.033723    0.006279    0.053769
    8.700000    1.981989    1.419448    1.354025    0.037781    0.027700   -0.081738
    8.800000    1.937717    2.460623    1.992002   -0.024419    0.016971   -0.200555
    8.900000    2.223667    2.080746    2.619055   -0.050039    0.064799   -0.222455
    9.000000    2.738000    2.690732    2.452688   -0.009060    0.057335    0.021117
    9.100000    2.912566    3.204261    3.012897   -0.036597   -0.024960    0.286800
    9.200000    2.934735    3.224628    3.297952    0.071678    0.056726    0.177742
    9.300000    4.261128    3.675110    3.147354    0.078820    0.020619   -0.151684
    9.400000    4.049885    3.561977    3.633854    0.064395   -0.046327   -0.084913
    9.500000    4.567006    3.692322    3.706500   -0.071663   -0.018383   -0.160454
    9.600000    5.565989    4.437619    4.079045    0.074451    0.073899   -0.245618
    9.700000    5.912376    4.705145    4.883221   -0.091793    0.040500   -0.087570
    9.800000    4.513478    4.445734    3.898606    0.030393    0.063585   -0.233580
    9.900000    5.285396    4.371866    4.406521    0.051879    0.029355   -0.421157
   10.000000    4.854467    4.201275    4.258725    0.112599    0.065724   -0.072960
   10.100000    4.280895    4.603659    3.927235   -0.008841    0.037086   -0.190320
   10.200000    3.539147    3.890240    3.649935   -0.034675    0.052315    0.183069
   10.300000    3.510995    3.252584    3.524098   -0.037589   -0.001413    0.144098
   10.400000    3.094396    2.815107    3.091237   -0.022630   -0.018622    0.063433
   10.500000    3.203741    3.025163    3.136462    0.010318   -0.014774   -0.008425
   10.600000    3.082276    3.105358    2.868776    0.038637   -0.038449   -0.030723
   10.700000    2.724205    2.806437    3.122088   -0.009393    0.019507    0.018046
   10.800000    2.474666    2.383597    2.747400    0.014352   -0.031033   -0.129156
   10.900000    2.532469    2.585187    3.035339   -0.011511    0.026288   -0.053380
   11.000000    2.621463    2.691493    2.639235    0.001097    0.030264   -0.022549
   11.100000    2.532260    2.822277    2.757867   -0.006269   -0.016549   -0.005348
   11.200000    2.242920    2.429071    2.391946    0.002015    0.006958   -0.108022
   11.300000    2.228738    2.464805    2.543615    0.001973   -0.007746    0.012671
   11.400000    1.828393    2.185409    2.372369    0.022143   -0.028601    0.002039
   11.500000    1.934728    2.420796    2.458909    0.033601   -0.013286    0.013965
   11.600000    1.816343    2.075297    2.284874   -0.022749    0.036436    0.006123
   11.700000    1.850240    2.187990    2.323508   -0.036705   -0.002815   -0.053027
   11.800000    1.900982    2.046571    2.169236   -0.013180    0.000372   -0.047541
   11.900000    1.919023    2.248985    2.185614    0.005805    0.014780   -0.012733
   12.000000    1.950629    2.192892    2.299318   -0.000464    0.020385    0.051923
   12.100000    1.886710    1.964940    2.046591    0.018234    0.018855    0.008061
   12.200000    1.961598    2.110690    2.121469   -0.000156   -0.022799    0.000422
   12.300000    2.255477    2.231602    2.355924   -0.013679   -0.019482    0.059055
   12.400000    2.130447    2.056318    2.237660   -0.005163    0.020305    0.027972
   12.500000    2.179273    2.050452    2.217855   -0.037611    0.009396    0.150965
   12.600000    2.201059    2.037124    2.074065    0.015595    0.006212    0.173178
   12.700000    2.134197    1.919597    2.004404   -0.022699   -0.007123    0.035647
   12.800000    2.132123    2.019100    2.151920    0.003530    0.007076   -0.003764
   12.900000    1.985185    1.926927    2.094717   -0.009913    0.016613    0.007556
   13.000000    2.086232    2.033733    1.986451   -0.005445   -0.054068    0.012488
   13.500000    2.138290    2.020446    1.895163    0.010134   -0.009499    0.008623
   14.000000    1.542359    1.624309    1.394280   -0.034073   -0.009848   -0.035277
   14.500000    1.084893    1.134253    1.081279   -0.007459    0.011893    0.043753
   15.000000    0.950848    1.089760    1.102250    0.009531   -0.003383    0.030725
   15.500000    0.942824    0.954030    0.935335    0.006145   -0.004286   -0.004644
   16.000000    0.878618    0.910047    0.872585   -0.008802   -0.007935    0.032332
   16.500000    1.248965    1.044003    1.156800   -0.000449    0.003603    0.000643
   17.000000    1.262261    1.170553    1.192596    0.032976    0.021762    0.061115
   17.500000    1.117766    1.291598    1.329143    0.029412    0.009888    0.140358
   18.000000    1.250099    0.948078    1.765884    0.008717   -0.021700    0.020350
   18.500000    0.902504    1.103886    0.748924   -0.000718    0.007162   -0.049260
   19.000000    0.816555    0.884877    0.900387    0.031294   -0.018868   -0.197413
   19.500000    0.648616    0.606945    0.518843   -0.001968    0.001032   -0.011731
   20.000000    0.546554    0.609556    0.487221   -0.005706    0.000257    0.004406
   20.500000    0.564403    0.457586    0.574875   -0.002894    0.003882    0.056069
   21.000000    0.434976    0.413277    0.416804    0.004407   -0.000945   -0.003232
   21.500000    0.337211    0.327191    0.332648    0.001238   -0.000293    0.006201
   22.000000    0.310945    0.277866    0.310718   -0.000664    0.000362    0.012276
   22.500000    0.246286    0.264188    0.258069   -0.000395    0.000677   -0.003783
   23.000000    0.216364    0.226900    0.242153    0.000127    0.002318   -0.003007
   23.500000    0.191466    0.208240    0.219196    0.000369   -0.001834   -0.000760
   24.000000    0.185090    0.205334    0.194535   -0.000499    0.001424   -0.005105
```

Every transition under 30 eV was moved up by the 0.802 eV that brings the gap to HSE06's, with its dipole kept, and ε₁ was found again. That takes the mean static permittivity from 3.54 to 3.30, with principal values from 3.28 to 3.33.

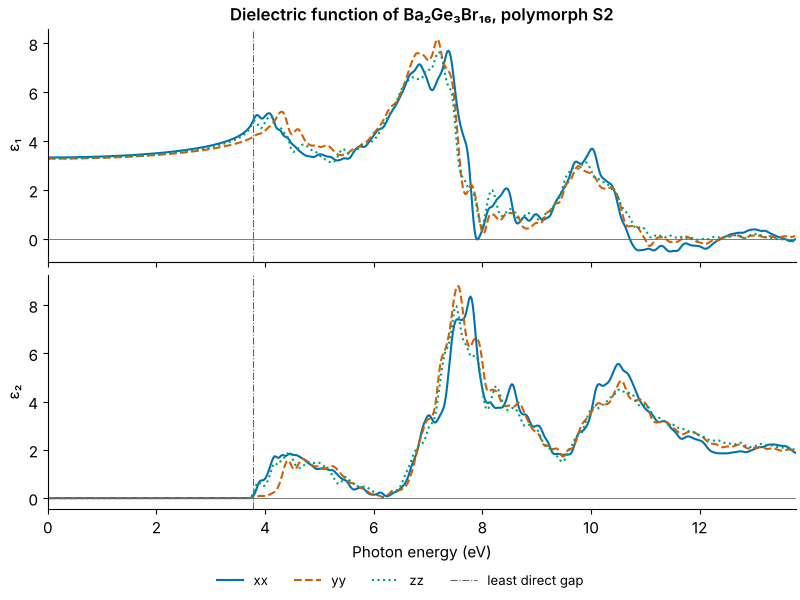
The real (top) and imaginary (bottom) diagonal parts of the dielectric tensor from independent transitions in r²SCAN+rVV10, moved up by 0.80 eV to HSE06's gap, smoothed by 0.05 eV.

The table gives the tensor that results, in the axes above, each value as a mean over 0.02 eV. The complex index is n + ik = √ε, the absorption coefficient is α = 4πk/λ, and the reflectance face on is |(√ε − 1)/(√ε + 1)|². In the table n, k and α are those of the mean of the tensor's diagonal, and R is the mean over its three principal polarisations.

| Energy (eV) | ε₁ xx | ε₁ yy | ε₁ zz | ε₁ xy | ε₁ xz | ε₁ yz | ε₂ xx | ε₂ yy | ε₂ zz | ε₂ xy | ε₂ xz | ε₂ yz | n | k | α (1/µm) | R (%) |
| --- | --- | --- | --- | --- | --- | --- | --- | --- | --- | --- | --- | --- | --- | --- | --- | --- |
| 0.0 | 3.33 | 3.28 | 3.29 | 0.00 | 0.00 | 0.00 | 0.00 | 0.00 | 0.00 | 0.00 | 0.00 | 0.00 | 1.817 | 0.000 | 0.00 | 8.4 |
| 0.5 | 3.34 | 3.29 | 3.30 | 0.00 | 0.00 | 0.00 | 0.00 | 0.00 | 0.00 | 0.00 | 0.00 | 0.00 | 1.819 | 0.000 | 0.00 | 8.4 |
| 1.0 | 3.37 | 3.32 | 3.33 | 0.00 | 0.00 | 0.00 | 0.00 | 0.00 | 0.00 | 0.00 | 0.00 | 0.00 | 1.827 | 0.000 | 0.00 | 8.6 |
| 1.5 | 3.42 | 3.36 | 3.38 | 0.00 | 0.00 | 0.00 | 0.00 | 0.00 | 0.00 | 0.00 | 0.00 | 0.00 | 1.840 | 0.000 | 0.00 | 8.8 |
| 2.0 | 3.50 | 3.43 | 3.46 | 0.00 | 0.00 | 0.00 | 0.00 | 0.00 | 0.00 | 0.00 | 0.00 | 0.00 | 1.861 | 0.000 | 0.00 | 9.1 |
| 2.5 | 3.62 | 3.53 | 3.57 | 0.00 | 0.00 | 0.00 | 0.00 | 0.00 | 0.00 | 0.00 | 0.00 | 0.00 | 1.891 | 0.000 | 0.00 | 9.5 |
| 2.8 | 3.73 | 3.61 | 3.67 | 0.00 | 0.01 | 0.00 | 0.00 | 0.00 | 0.00 | 0.00 | 0.00 | 0.00 | 1.916 | 0.000 | 0.00 | 9.9 |
| 2.9 | 3.77 | 3.65 | 3.71 | 0.00 | 0.01 | 0.00 | 0.00 | 0.00 | 0.00 | 0.00 | 0.00 | 0.00 | 1.926 | 0.000 | 0.00 | 10.0 |
| 3.0 | 3.82 | 3.68 | 3.76 | 0.00 | 0.01 | 0.00 | 0.00 | 0.00 | 0.00 | 0.00 | 0.00 | 0.00 | 1.937 | 0.000 | 0.00 | 10.2 |
| 3.1 | 3.87 | 3.72 | 3.81 | 0.00 | 0.01 | 0.00 | 0.00 | 0.00 | 0.00 | 0.00 | 0.00 | 0.00 | 1.949 | 0.000 | 0.00 | 10.4 |
| 3.2 | 3.93 | 3.76 | 3.86 | 0.00 | 0.01 | 0.00 | 0.00 | 0.00 | 0.00 | 0.00 | 0.00 | 0.00 | 1.962 | 0.000 | 0.00 | 10.6 |
| 3.3 | 4.00 | 3.81 | 3.93 | 0.00 | 0.02 | 0.00 | 0.00 | 0.00 | 0.00 | 0.00 | 0.00 | 0.00 | 1.978 | 0.000 | 0.00 | 10.8 |
| 3.4 | 4.08 | 3.86 | 4.01 | 0.00 | 0.02 | 0.00 | 0.00 | 0.00 | 0.00 | 0.00 | 0.00 | 0.00 | 1.996 | 0.000 | 0.00 | 11.0 |
| 3.5 | 4.19 | 3.92 | 4.11 | 0.00 | 0.02 | 0.00 | 0.00 | 0.00 | 0.00 | 0.00 | 0.00 | 0.00 | 2.018 | 0.000 | 0.00 | 11.4 |
| 3.6 | 4.32 | 3.99 | 4.23 | 0.00 | 0.03 | 0.00 | 0.00 | 0.00 | 0.00 | 0.00 | 0.00 | 0.00 | 2.045 | 0.000 | 0.00 | 11.8 |
| 3.7 | 4.51 | 4.08 | 4.43 | 0.00 | 0.04 | 0.00 | 0.00 | 0.00 | 0.00 | 0.00 | 0.00 | 0.00 | 2.083 | 0.000 | 0.00 | 12.3 |
| 3.8 | 4.90 | 4.20 | 4.97 | 0.00 | 0.07 | 0.01 | 0.02 | 0.00 | 0.13 | 0.00 | 0.00 | 0.00 | 2.166 | 0.012 | 0.48 | 13.5 |
| 3.9 | 4.72 | 4.29 | 4.18 | -0.01 | 0.11 | -0.04 | 1.17 | 0.16 | 0.80 | 0.00 | 0.07 | -0.01 | 2.104 | 0.170 | 6.70 | 13.0 |
| 4.0 | 4.86 | 4.42 | 4.77 | 0.00 | 0.15 | 0.01 | 0.75 | 0.08 | 0.61 | 0.00 | -0.10 | -0.02 | 2.167 | 0.110 | 4.48 | 13.7 |
| 4.1 | 5.01 | 4.63 | 4.98 | 0.00 | 0.13 | 0.00 | 1.19 | 0.16 | 0.87 | -0.01 | -0.05 | -0.03 | 2.214 | 0.167 | 6.94 | 14.6 |
| 4.2 | 3.75 | 4.83 | 3.54 | 0.00 | -0.09 | 0.00 | 1.91 | 0.19 | 1.06 | 0.00 | 0.12 | -0.05 | 2.027 | 0.260 | 11.05 | 12.6 |
| 4.3 | 4.39 | 5.23 | 4.57 | 0.00 | -0.04 | 0.00 | 1.90 | 0.79 | 1.69 | 0.01 | 0.25 | 0.03 | 2.200 | 0.331 | 14.45 | 15.2 |
| 4.4 | 4.50 | 4.77 | 4.78 | 0.01 | 0.12 | 0.00 | 1.33 | 1.62 | 1.20 | 0.02 | 0.01 | 0.00 | 2.187 | 0.316 | 14.10 | 14.7 |
| 4.5 | 3.81 | 4.07 | 3.20 | 0.01 | -0.19 | -0.01 | 1.45 | 1.13 | 1.30 | -0.01 | 0.18 | -0.03 | 1.950 | 0.331 | 15.11 | 11.5 |
| 4.6 | 3.51 | 4.64 | 3.57 | -0.01 | -0.22 | 0.00 | 1.69 | 1.30 | 1.28 | 0.01 | 0.19 | -0.02 | 2.008 | 0.355 | 16.53 | 12.5 |
| 4.7 | 3.48 | 4.12 | 3.90 | -0.01 | -0.15 | -0.02 | 1.66 | 1.70 | 1.36 | 0.00 | 0.00 | 0.00 | 1.997 | 0.394 | 18.77 | 12.6 |
| 4.8 | 3.39 | 3.92 | 3.67 | -0.02 | -0.02 | -0.01 | 1.33 | 1.59 | 1.53 | 0.01 | -0.05 | -0.02 | 1.951 | 0.380 | 18.48 | 11.8 |
| 4.9 | 3.25 | 3.88 | 3.44 | 0.02 | -0.17 | 0.01 | 1.31 | 1.35 | 1.44 | -0.02 | 0.05 | 0.01 | 1.911 | 0.358 | 17.78 | 11.2 |
| 5.0 | 3.41 | 3.63 | 3.31 | 0.00 | -0.12 | 0.02 | 1.41 | 1.44 | 1.60 | 0.02 | 0.13 | -0.01 | 1.899 | 0.391 | 19.82 | 11.3 |
| 5.1 | 3.39 | 3.80 | 3.21 | -0.03 | -0.23 | 0.00 | 1.33 | 1.16 | 1.30 | -0.03 | 0.01 | -0.02 | 1.891 | 0.334 | 17.25 | 10.7 |
| 5.2 | 3.43 | 3.73 | 3.08 | 0.02 | -0.14 | 0.00 | 1.03 | 1.35 | 1.08 | -0.04 | -0.16 | -0.03 | 1.873 | 0.308 | 16.23 | 10.2 |
| 5.3 | 3.16 | 3.47 | 3.15 | 0.01 | -0.03 | -0.01 | 0.99 | 1.30 | 0.64 | 0.03 | -0.12 | -0.01 | 1.826 | 0.267 | 14.36 | 9.4 |
| 5.4 | 3.17 | 3.33 | 3.66 | -0.01 | 0.00 | 0.00 | 0.79 | 1.11 | 0.58 | -0.03 | 0.05 | -0.03 | 1.854 | 0.222 | 12.18 | 9.6 |
| 5.5 | 3.27 | 3.45 | 3.31 | -0.01 | -0.13 | 0.01 | 0.85 | 0.85 | 1.21 | 0.01 | -0.01 | -0.01 | 1.848 | 0.262 | 14.62 | 9.6 |
| 5.6 | 3.44 | 3.78 | 3.60 | 0.01 | -0.15 | 0.02 | 0.31 | 0.60 | 0.81 | -0.01 | -0.08 | -0.03 | 1.905 | 0.150 | 8.52 | 10.0 |
| 5.7 | 3.72 | 3.64 | 3.70 | 0.01 | -0.16 | 0.01 | 0.40 | 0.39 | 0.36 | -0.01 | -0.11 | 0.01 | 1.922 | 0.100 | 5.77 | 10.1 |
| 5.8 | 3.66 | 3.91 | 3.93 | 0.01 | 0.04 | 0.01 | 0.65 | 0.45 | 0.53 | 0.00 | -0.13 | 0.01 | 1.963 | 0.138 | 8.11 | 10.8 |
| 5.9 | 3.89 | 3.96 | 3.82 | 0.00 | 0.01 | 0.00 | 0.14 | 0.23 | 0.30 | -0.01 | -0.03 | -0.01 | 1.973 | 0.057 | 3.40 | 10.7 |
| 6.0 | 4.23 | 4.33 | 4.00 | 0.00 | -0.02 | 0.00 | 0.15 | 0.16 | 0.23 | 0.00 | 0.00 | 0.00 | 2.047 | 0.044 | 2.70 | 11.8 |
| 6.1 | 4.65 | 4.54 | 4.30 | 0.00 | -0.03 | 0.00 | 0.19 | 0.12 | 0.07 | 0.01 | -0.01 | -0.01 | 2.120 | 0.030 | 1.88 | 12.9 |
| 6.2 | 4.58 | 4.95 | 4.76 | 0.01 | -0.03 | 0.00 | 0.01 | 0.00 | 0.00 | 0.00 | 0.00 | 0.00 | 2.183 | 0.001 | 0.08 | 13.8 |
| 6.3 | 5.11 | 5.42 | 5.13 | 0.00 | 0.01 | 0.00 | 0.12 | 0.20 | 0.27 | 0.01 | -0.04 | 0.00 | 2.286 | 0.043 | 2.76 | 15.3 |
| 6.4 | 5.37 | 5.48 | 5.45 | 0.00 | 0.03 | 0.00 | 0.37 | 0.39 | 0.28 | 0.00 | 0.13 | 0.00 | 2.332 | 0.075 | 4.85 | 16.0 |
| 6.5 | 5.91 | 6.00 | 6.13 | 0.01 | 0.00 | 0.01 | 0.55 | 0.33 | 0.58 | -0.01 | 0.24 | 0.00 | 2.455 | 0.099 | 6.53 | 17.8 |
| 6.6 | 6.34 | 6.47 | 6.30 | 0.00 | -0.41 | -0.02 | 0.62 | 0.49 | 1.04 | -0.05 | 0.24 | -0.05 | 2.529 | 0.142 | 9.47 | 18.9 |
| 6.7 | 6.96 | 7.22 | 7.07 | 0.00 | -0.37 | -0.01 | 1.52 | 0.98 | 1.68 | 0.01 | 0.03 | 0.05 | 2.674 | 0.260 | 17.67 | 21.2 |
| 6.8 | 7.12 | 7.86 | 6.62 | 0.04 | -0.26 | 0.03 | 1.57 | 2.12 | 2.02 | 0.00 | -0.02 | 0.00 | 2.706 | 0.351 | 24.22 | 21.9 |
| 6.9 | 6.75 | 7.58 | 6.32 | -0.06 | -0.53 | -0.03 | 3.38 | 2.73 | 2.44 | 0.06 | -0.19 | 0.01 | 2.677 | 0.532 | 37.19 | 22.4 |
| 7.0 | 6.85 | 7.24 | 7.32 | -0.06 | -0.32 | 0.11 | 3.97 | 3.44 | 3.65 | 0.00 | -0.92 | 0.01 | 2.754 | 0.669 | 47.48 | 24.2 |
| 7.1 | 5.89 | 7.45 | 6.90 | 0.03 | 0.16 | 0.08 | 3.09 | 3.64 | 3.19 | 0.03 | -0.16 | 0.04 | 2.670 | 0.619 | 44.58 | 22.9 |
| 7.2 | 6.70 | 9.03 | 7.70 | 0.13 | -0.46 | -0.11 | 3.09 | 4.88 | 4.35 | -0.08 | -0.31 | 0.08 | 2.884 | 0.712 | 51.98 | 25.8 |
| 7.3 | 7.11 | 7.35 | 7.00 | -0.14 | 0.01 | -0.16 | 3.70 | 5.78 | 7.95 | 0.04 | -0.38 | 0.61 | 2.860 | 1.016 | 75.14 | 28.3 |
| 7.4 | 7.80 | 6.85 | 5.77 | 0.02 | 0.05 | 0.10 | 5.95 | 6.88 | 6.27 | -0.01 | -0.35 | 0.06 | 2.839 | 1.121 | 84.07 | 29.1 |
| 7.5 | 5.83 | 4.97 | 4.42 | -0.04 | 0.45 | 0.02 | 7.67 | 8.12 | 9.69 | 0.06 | -0.52 | 0.25 | 2.735 | 1.553 | 118.02 | 33.2 |
| 7.6 | 4.76 | 2.33 | 1.91 | -0.01 | 0.44 | -0.10 | 7.49 | 9.38 | 7.21 | -0.17 | 0.06 | -0.31 | 2.406 | 1.668 | 128.52 | 33.4 |
| 7.7 | 4.16 | 1.64 | 2.06 | -0.09 | 0.22 | 0.14 | 7.21 | 6.61 | 6.88 | 0.01 | -0.33 | -0.11 | 2.236 | 1.543 | 120.43 | 30.8 |
| 7.8 | 0.77 | 2.76 | 1.93 | 0.07 | -0.28 | -0.05 | 7.61 | 6.27 | 5.98 | 0.02 | -0.02 | 0.09 | 2.084 | 1.589 | 125.59 | 30.8 |
| 7.9 | -0.38 | 1.62 | 1.39 | 0.01 | 0.42 | -0.24 | 6.18 | 6.31 | 6.09 | -0.17 | -0.14 | 0.30 | 1.889 | 1.639 | 131.25 | 31.9 |
| 8.0 | 0.30 | -0.23 | 0.16 | -0.06 | -0.02 | 0.07 | 4.51 | 5.46 | 4.36 | -0.02 | 0.08 | -0.01 | 1.558 | 1.533 | 124.28 | 29.8 |
| 8.1 | 1.57 | 1.25 | 1.96 | -0.05 | 0.18 | 0.12 | 3.72 | 3.76 | 3.26 | -0.02 | -0.01 | -0.01 | 1.660 | 1.077 | 88.46 | 19.5 |
| 8.2 | 1.18 | 1.00 | 2.21 | -0.03 | -0.05 | 0.05 | 3.56 | 4.59 | 4.54 | -0.04 | 0.03 | 0.04 | 1.723 | 1.228 | 102.02 | 22.9 |
| 8.3 | 1.64 | 0.50 | 0.67 | 0.04 | 0.27 | 0.01 | 3.71 | 4.15 | 4.14 | 0.04 | -0.08 | 0.05 | 1.588 | 1.259 | 105.92 | 23.6 |
| 8.4 | 2.05 | 1.04 | 0.87 | 0.01 | 0.18 | -0.03 | 3.57 | 3.61 | 3.55 | 0.08 | 0.04 | -0.01 | 1.602 | 1.116 | 94.99 | 20.4 |
| 8.5 | 2.11 | 1.07 | 1.18 | -0.07 | 0.33 | -0.02 | 4.30 | 3.79 | 3.49 | -0.01 | 0.37 | -0.06 | 1.671 | 1.155 | 99.53 | 21.3 |
| 8.6 | 0.51 | 1.38 | 1.09 | 0.05 | -0.23 | 0.03 | 4.33 | 3.45 | 3.86 | 0.00 | 0.40 | -0.02 | 1.582 | 1.227 | 106.97 | 22.6 |
| 8.7 | 0.67 | 0.51 | 0.48 | 0.06 | -0.19 | 0.04 | 3.69 | 4.37 | 3.42 | -0.04 | 0.06 | 0.00 | 1.486 | 1.287 | 113.46 | 24.1 |
| 8.8 | 1.20 | 0.48 | 1.39 | 0.03 | 0.04 | 0.07 | 4.00 | 3.58 | 2.89 | -0.02 | 0.26 | 0.03 | 1.527 | 1.143 | 101.97 | 20.7 |
| 8.9 | 0.70 | 0.37 | 0.98 | -0.03 | -0.21 | -0.04 | 2.91 | 3.03 | 2.80 | 0.04 | -0.03 | -0.04 | 1.355 | 1.074 | 96.91 | 19.3 |
| 9.0 | 1.00 | 0.68 | 0.68 | -0.03 | -0.06 | 0.00 | 2.94 | 2.76 | 2.82 | -0.03 | 0.17 | -0.05 | 1.367 | 1.040 | 94.89 | 18.2 |
| 9.1 | 0.45 | 0.43 | 0.48 | 0.04 | -0.44 | 0.10 | 3.02 | 2.32 | 2.32 | -0.02 | -0.17 | 0.15 | 1.234 | 1.034 | 95.40 | 18.8 |
| 9.2 | 0.95 | 1.22 | 1.19 | -0.02 | -0.33 | -0.04 | 2.73 | 2.41 | 2.59 | -0.03 | -0.61 | -0.04 | 1.402 | 0.919 | 85.72 | 15.3 |
| 9.3 | 1.22 | 1.44 | 1.32 | 0.01 | -0.03 | 0.02 | 1.65 | 1.80 | 1.72 | -0.03 | -0.16 | 0.05 | 1.324 | 0.650 | 61.23 | 9.0 |
| 9.4 | 1.67 | 1.39 | 1.50 | -0.04 | 0.12 | 0.02 | 1.85 | 2.13 | 1.61 | -0.03 | 0.03 | 0.00 | 1.402 | 0.665 | 63.39 | 9.8 |
| 9.5 | 2.13 | 1.98 | 2.33 | 0.02 | 0.07 | -0.02 | 1.81 | 1.44 | 1.30 | 0.04 | -0.09 | 0.02 | 1.545 | 0.492 | 47.35 | 8.1 |
| 9.6 | 2.46 | 2.08 | 2.48 | 0.02 | 0.03 | -0.02 | 1.84 | 2.30 | 2.03 | -0.02 | -0.19 | 0.01 | 1.651 | 0.622 | 60.57 | 11.1 |
| 9.7 | 3.31 | 2.77 | 2.84 | 0.00 | 0.20 | 0.03 | 2.26 | 2.16 | 2.67 | -0.04 | -0.21 | 0.04 | 1.839 | 0.642 | 63.15 | 13.3 |
| 9.8 | 2.89 | 2.99 | 2.71 | -0.02 | 0.18 | 0.02 | 2.77 | 2.75 | 2.44 | 0.01 | -0.01 | 0.03 | 1.840 | 0.721 | 71.59 | 14.3 |
| 9.9 | 3.36 | 2.66 | 3.18 | 0.01 | 0.21 | -0.01 | 2.88 | 3.11 | 3.04 | 0.00 | 0.26 | -0.03 | 1.919 | 0.785 | 78.74 | 16.0 |
| 10.0 | 3.82 | 2.66 | 2.82 | -0.02 | 0.12 | -0.05 | 3.04 | 3.29 | 3.39 | 0.03 | 0.15 | 0.02 | 1.947 | 0.832 | 84.32 | 17.1 |
| 10.1 | 3.42 | 2.64 | 2.37 | 0.03 | -0.05 | 0.03 | 4.47 | 3.81 | 3.29 | 0.03 | -0.16 | 0.02 | 1.947 | 0.990 | 101.34 | 19.4 |
| 10.2 | 2.33 | 1.91 | 2.13 | 0.02 | -0.21 | -0.03 | 4.20 | 3.66 | 3.79 | 0.04 | -0.03 | -0.03 | 1.810 | 1.072 | 110.87 | 20.0 |
| 10.3 | 2.28 | 2.00 | 2.31 | -0.05 | 0.07 | 0.01 | 4.65 | 3.78 | 3.80 | -0.03 | -0.16 | -0.01 | 1.847 | 1.103 | 115.19 | 20.7 |
| 10.4 | 2.20 | 2.36 | 1.91 | 0.03 | -0.11 | 0.01 | 5.50 | 4.38 | 4.03 | 0.09 | -0.25 | 0.07 | 1.907 | 1.216 | 128.19 | 23.1 |
| 10.5 | 1.34 | 1.86 | 1.66 | 0.00 | 0.00 | 0.01 | 5.84 | 4.72 | 4.72 | -0.07 | -0.03 | 0.03 | 1.866 | 1.364 | 145.16 | 25.8 |
| 10.6 | 0.67 | 0.63 | 0.95 | -0.01 | 0.16 | 0.09 | 4.73 | 4.61 | 4.13 | -0.01 | -0.22 | 0.04 | 1.628 | 1.379 | 148.16 | 26.0 |
| 10.7 | -0.03 | 0.62 | 0.92 | -0.02 | -0.01 | -0.06 | 5.21 | 4.24 | 4.36 | 0.02 | -0.35 | 0.03 | 1.602 | 1.437 | 155.81 | 27.4 |
| 10.8 | -0.32 | 0.62 | 0.27 | 0.04 | 0.11 | 0.02 | 4.73 | 4.04 | 4.27 | 0.09 | -0.07 | 0.03 | 1.507 | 1.442 | 157.90 | 27.9 |
| 10.9 | -0.45 | 0.39 | 0.46 | 0.00 | 0.32 | -0.04 | 4.09 | 4.42 | 3.76 | -0.01 | -0.09 | 0.03 | 1.453 | 1.407 | 155.43 | 27.5 |
| 11.0 | -0.56 | 0.12 | 0.30 | 0.01 | 0.14 | -0.02 | 3.62 | 3.89 | 3.71 | -0.03 | 0.20 | 0.04 | 1.359 | 1.376 | 153.37 | 27.3 |
| 11.1 | -0.44 | -0.38 | -0.08 | 0.05 | 0.07 | -0.02 | 3.57 | 3.25 | 3.57 | -0.03 | 0.15 | -0.01 | 1.260 | 1.374 | 154.60 | 28.0 |
| 11.2 | -0.52 | -0.08 | 0.20 | -0.02 | 0.02 | -0.03 | 3.13 | 2.93 | 3.15 | -0.02 | 0.06 | -0.02 | 1.213 | 1.266 | 143.67 | 25.5 |
| 11.3 | -0.26 | -0.05 | -0.05 | 0.00 | -0.24 | -0.01 | 3.23 | 3.09 | 3.20 | 0.02 | 0.01 | 0.00 | 1.235 | 1.284 | 147.01 | 25.7 |
| 11.4 | -0.52 | -0.09 | 0.00 | 0.02 | 0.05 | 0.03 | 3.13 | 3.19 | 2.95 | 0.03 | -0.06 | -0.03 | 1.203 | 1.284 | 148.33 | 26.0 |
| 11.5 | -0.39 | -0.07 | 0.10 | 0.02 | -0.02 | 0.01 | 2.71 | 2.77 | 3.09 | -0.01 | 0.03 | 0.02 | 1.171 | 1.220 | 142.17 | 24.6 |
| 11.6 | -0.65 | -0.19 | -0.08 | 0.00 | -0.10 | 0.01 | 2.51 | 2.49 | 2.79 | 0.01 | -0.16 | -0.02 | 1.074 | 1.208 | 142.06 | 25.7 |
| 11.7 | -0.14 | 0.09 | 0.09 | 0.00 | 0.08 | 0.00 | 2.47 | 2.53 | 2.98 | -0.01 | -0.03 | 0.02 | 1.156 | 1.150 | 136.37 | 22.6 |
| 11.8 | -0.22 | 0.07 | 0.09 | 0.02 | 0.04 | -0.03 | 2.64 | 2.72 | 2.65 | 0.00 | -0.02 | 0.02 | 1.150 | 1.160 | 138.75 | 23.0 |
| 11.9 | -0.27 | -0.06 | 0.01 | 0.02 | 0.06 | 0.00 | 2.52 | 2.81 | 2.78 | 0.00 | -0.02 | -0.01 | 1.140 | 1.185 | 142.95 | 23.9 |
| 12.0 | -0.30 | -0.18 | -0.10 | 0.01 | 0.16 | 0.00 | 2.30 | 2.48 | 2.45 | 0.00 | -0.10 | 0.00 | 1.054 | 1.143 | 139.00 | 23.7 |
| 12.1 | -0.45 | -0.26 | -0.04 | 0.00 | 0.09 | 0.00 | 2.21 | 2.47 | 2.57 | 0.01 | 0.02 | 0.00 | 1.044 | 1.157 | 141.89 | 24.5 |
| 12.2 | -0.32 | -0.08 | 0.06 | -0.01 | -0.01 | 0.00 | 1.85 | 2.18 | 2.36 | 0.02 | -0.01 | -0.02 | 1.005 | 1.060 | 131.04 | 22.1 |
| 12.3 | -0.08 | -0.01 | 0.16 | -0.01 | 0.10 | 0.01 | 1.89 | 2.33 | 2.42 | 0.02 | 0.02 | -0.01 | 1.057 | 1.047 | 130.48 | 20.8 |
| 12.4 | 0.05 | -0.02 | -0.05 | -0.01 | 0.06 | 0.01 | 1.86 | 2.12 | 2.36 | -0.02 | 0.01 | 0.03 | 1.026 | 1.030 | 129.39 | 20.5 |
| 12.5 | 0.09 | 0.15 | 0.07 | 0.00 | -0.04 | 0.01 | 1.84 | 2.20 | 2.34 | -0.02 | -0.04 | -0.01 | 1.057 | 1.006 | 127.46 | 19.4 |
| 12.6 | 0.20 | 0.16 | 0.06 | 0.01 | 0.09 | -0.01 | 1.89 | 2.06 | 2.20 | -0.01 | -0.03 | 0.00 | 1.047 | 0.978 | 124.91 | 18.6 |
| 12.7 | 0.28 | 0.20 | 0.19 | 0.00 | 0.15 | 0.00 | 1.90 | 2.23 | 2.18 | 0.01 | -0.01 | 0.01 | 1.082 | 0.973 | 125.29 | 18.1 |
| 12.8 | 0.20 | 0.05 | 0.01 | -0.01 | 0.05 | 0.00 | 1.95 | 2.20 | 2.30 | 0.00 | 0.04 | 0.02 | 1.057 | 1.016 | 131.86 | 19.7 |
| 12.9 | 0.38 | 0.14 | 0.12 | 0.00 | 0.04 | 0.00 | 1.89 | 1.96 | 2.03 | 0.02 | 0.02 | 0.01 | 1.045 | 0.938 | 122.66 | 17.5 |
| 13.0 | 0.42 | 0.12 | 0.16 | -0.02 | 0.08 | 0.01 | 1.99 | 2.16 | 2.18 | 0.00 | 0.00 | -0.01 | 1.086 | 0.971 | 127.99 | 18.0 |
| 13.1 | 0.36 | 0.22 | 0.23 | -0.02 | 0.10 | 0.01 | 2.24 | 2.20 | 2.33 | -0.01 | 0.06 | -0.01 | 1.128 | 1.001 | 132.90 | 18.4 |
| 13.2 | 0.40 | 0.03 | 0.06 | 0.01 | 0.08 | 0.00 | 2.14 | 2.06 | 2.25 | 0.00 | 0.03 | 0.02 | 1.077 | 0.998 | 133.55 | 19.0 |
| 13.3 | 0.24 | 0.14 | 0.09 | -0.01 | 0.09 | -0.01 | 2.18 | 2.06 | 2.22 | -0.03 | 0.14 | 0.01 | 1.077 | 1.001 | 134.94 | 19.0 |
| 13.4 | 0.11 | -0.01 | -0.05 | 0.02 | -0.11 | 0.01 | 2.24 | 2.05 | 2.12 | 0.01 | 0.17 | 0.00 | 1.037 | 1.029 | 139.78 | 20.3 |
| 13.5 | 0.03 | 0.05 | -0.07 | -0.01 | -0.04 | 0.00 | 2.14 | 1.93 | 2.05 | -0.02 | 0.02 | 0.00 | 1.009 | 1.009 | 138.12 | 20.2 |
| 13.6 | -0.01 | 0.18 | 0.01 | 0.00 | 0.02 | 0.01 | 2.15 | 2.03 | 2.13 | 0.00 | 0.04 | 0.01 | 1.040 | 1.011 | 139.38 | 19.8 |
| 13.7 | -0.11 | 0.01 | -0.05 | 0.00 | -0.09 | 0.02 | 1.99 | 1.94 | 2.09 | 0.00 | 0.01 | 0.01 | 0.989 | 1.014 | 140.85 | 20.7 |
| 14.0 | -0.25 | -0.12 | 0.01 | 0.00 | -0.06 | -0.01 | 1.94 | 2.04 | 1.88 | 0.00 | 0.09 | 0.01 | 0.958 | 1.019 | 144.59 | 21.4 |
| 14.5 | -0.27 | -0.21 | -0.16 | 0.01 | 0.08 | 0.01 | 1.55 | 1.63 | 1.54 | 0.02 | -0.08 | 0.01 | 0.829 | 0.949 | 139.41 | 21.9 |
| 15.0 | -0.18 | -0.27 | -0.18 | 0.01 | 0.06 | 0.01 | 1.35 | 1.34 | 1.24 | 0.00 | 0.02 | -0.01 | 0.747 | 0.876 | 133.25 | 21.8 |
| 15.5 | -0.07 | -0.18 | 0.00 | -0.01 | -0.01 | 0.00 | 0.97 | 1.12 | 1.12 | 0.00 | 0.01 | 0.01 | 0.704 | 0.761 | 119.53 | 19.2 |
| 16.0 | 0.20 | -0.01 | 0.10 | -0.01 | -0.01 | -0.01 | 1.04 | 1.02 | 0.98 | 0.01 | 0.02 | 0.00 | 0.746 | 0.677 | 109.84 | 15.0 |
| 16.5 | 0.27 | 0.19 | 0.23 | 0.00 | -0.03 | 0.00 | 0.89 | 0.91 | 0.92 | -0.01 | 0.03 | 0.00 | 0.762 | 0.595 | 99.55 | 11.9 |
| 17.0 | 0.68 | 0.37 | 0.42 | 0.00 | 0.07 | 0.00 | 1.16 | 1.00 | 1.19 | 0.00 | -0.05 | -0.01 | 0.924 | 0.605 | 104.18 | 9.4 |
| 17.5 | 0.39 | 0.40 | 0.44 | 0.00 | 0.01 | -0.01 | 1.22 | 1.14 | 1.18 | -0.02 | -0.13 | 0.00 | 0.911 | 0.648 | 114.93 | 10.5 |
| 18.0 | 0.30 | 0.35 | 0.21 | 0.01 | 0.09 | 0.00 | 1.38 | 1.33 | 1.59 | 0.03 | 0.05 | -0.02 | 0.935 | 0.766 | 139.77 | 13.6 |
| 18.5 | -0.18 | 0.03 | 0.00 | 0.00 | -0.11 | -0.01 | 1.25 | 0.93 | 1.25 | -0.01 | 0.01 | 0.00 | 0.740 | 0.771 | 144.60 | 18.3 |
| 19.0 | -0.25 | 0.04 | -0.42 | -0.02 | -0.05 | 0.01 | 1.18 | 1.22 | 1.12 | -0.04 | 0.07 | 0.00 | 0.702 | 0.837 | 161.27 | 22.3 |
| 19.5 | 0.19 | -0.03 | -0.05 | 0.04 | -0.02 | -0.02 | 1.18 | 1.16 | 0.94 | 0.02 | -0.14 | -0.01 | 0.751 | 0.726 | 143.55 | 16.8 |
| 20.0 | -0.23 | -0.21 | -0.28 | 0.01 | 0.03 | 0.01 | 0.66 | 0.75 | 0.73 | 0.00 | 0.04 | 0.00 | 0.505 | 0.704 | 142.78 | 27.0 |
| 20.5 | -0.09 | -0.08 | -0.09 | -0.01 | 0.00 | 0.00 | 0.54 | 0.53 | 0.54 | 0.00 | -0.02 | 0.00 | 0.478 | 0.560 | 116.43 | 23.5 |
| 21.0 | 0.01 | -0.07 | -0.01 | 0.00 | 0.06 | 0.01 | 0.56 | 0.49 | 0.50 | 0.01 | 0.01 | 0.00 | 0.497 | 0.521 | 110.96 | 21.0 |
| 21.5 | 0.00 | 0.04 | 0.04 | 0.00 | -0.01 | 0.00 | 0.50 | 0.40 | 0.44 | 0.00 | -0.02 | 0.00 | 0.487 | 0.460 | 100.32 | 19.6 |
| 22.0 | 0.02 | 0.09 | 0.07 | 0.00 | 0.00 | 0.00 | 0.43 | 0.41 | 0.41 | 0.01 | 0.02 | 0.00 | 0.492 | 0.424 | 94.61 | 18.2 |
| 22.5 | 0.08 | 0.07 | 0.08 | 0.00 | 0.01 | 0.00 | 0.33 | 0.34 | 0.31 | 0.00 | 0.02 | 0.00 | 0.454 | 0.361 | 82.29 | 19.1 |
| 23.0 | 0.13 | 0.15 | 0.16 | 0.00 | -0.01 | 0.00 | 0.28 | 0.26 | 0.28 | 0.00 | 0.00 | 0.00 | 0.476 | 0.286 | 66.75 | 15.8 |
| 23.5 | 0.19 | 0.20 | 0.21 | 0.00 | -0.01 | 0.00 | 0.25 | 0.25 | 0.25 | 0.00 | 0.00 | 0.00 | 0.509 | 0.244 | 58.04 | 12.9 |
| 24.0 | 0.23 | 0.25 | 0.25 | 0.00 | -0.01 | 0.00 | 0.21 | 0.23 | 0.22 | 0.00 | 0.00 | 0.00 | 0.534 | 0.208 | 50.52 | 10.9 |
| 24.5 | 0.28 | 0.29 | 0.29 | 0.00 | -0.01 | 0.00 | 0.21 | 0.21 | 0.23 | 0.00 | 0.01 | 0.00 | 0.568 | 0.192 | 47.77 | 9.0 |
| 25.0 | 0.28 | 0.28 | 0.29 | 0.00 | 0.02 | 0.00 | 0.17 | 0.18 | 0.18 | 0.00 | 0.01 | 0.00 | 0.557 | 0.159 | 40.24 | 9.0 |

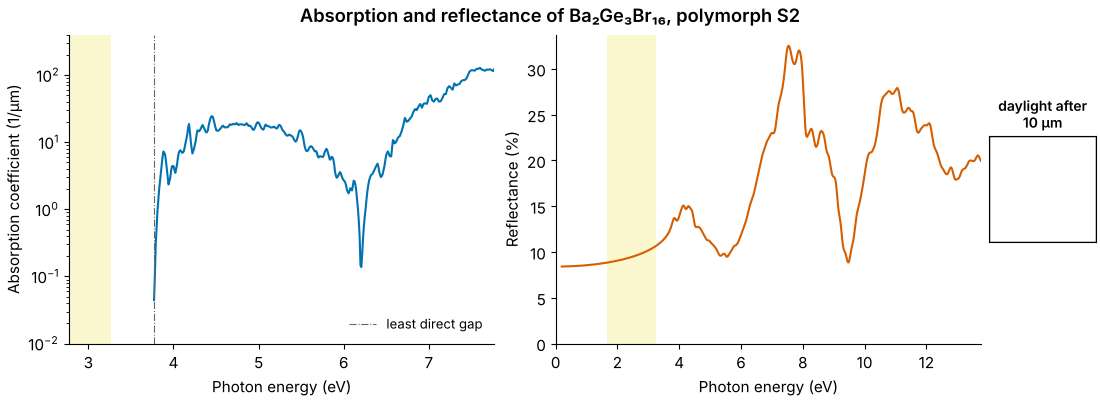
The absorption coefficient of the mean permittivity (left), and the reflectance face on as a mean over polarisations, smoothed by 0.05 eV (middle), moved up by 0.80 eV to HSE06's gap. Yellow marks the visible range. The square is the colour of daylight after 10 µm of the crystal, with no loss to reflection.

Daylight that has passed 10 µm of the crystal has the CIELAB coordinates L* 100, a* 0, b* 0, which is colourless. With no shift it has L* 100, a* -1, b* 2, which is colourless. Daylight and the eye are the CIE's standards, D65 and the observer of 1931. Excitons, which are left out, absorb below the gap, and so could colour it.

These are the most prominent peaks of the mean ε₂ between bands below 14 eV, after smoothing by 0.1 eV. The shares are those of the transitions within 0.25 eV of each, by the shells on which they start and end.

| Energy (eV) | ε₂ | Largest shares |
| --- | --- | --- |
| 4.44 | 1.60 | Br p → Br p 56% and Br p → Ge s 33% |
| 7.56 | 7.53 | Br p → Br p 33%, Br p → Ge p 20% and Br p → Ge s 11% |
| 10.54 | 4.80 | Br p → Br p 24%, Br p → Br d 22% and Br p → Ge p 16% |

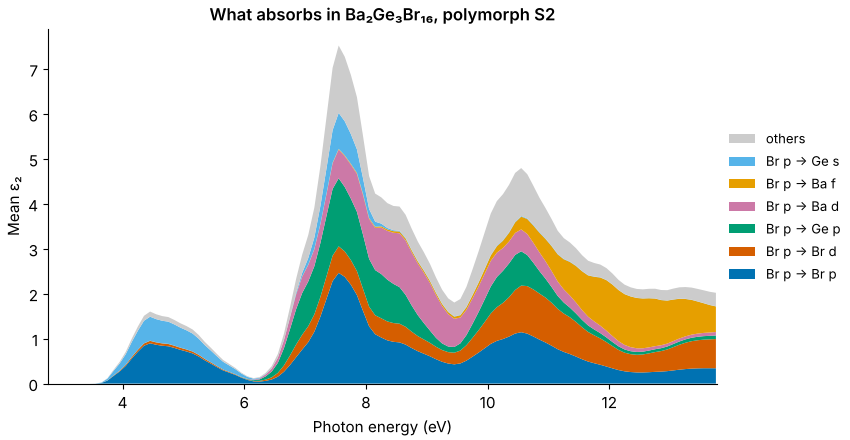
The mean ε₂, moved up by 0.80 eV to HSE06's gap, smoothed by 0.1 eV and split by the shells on which its transitions start and end. The shares are those at the coarser mesh's points, by the states' weights in the atoms' spheres.

#### Energy loss and films

A fast electron loses energy in proportion to −Im(1/ε), which peaks at a plasmon, where ε₁ passes through zero. A peak at which ε₁ stays far from zero comes from transitions between bands, and the main plasmon can lie above the range shown. Local fields, which are left out, move such peaks, and transitions above 30 eV count here only by their static part.

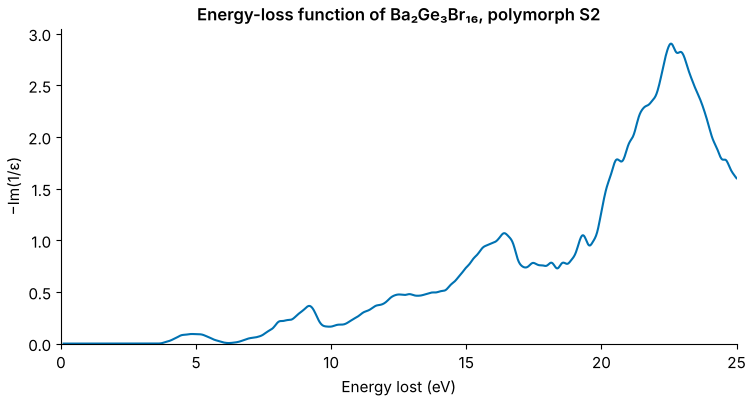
The loss function of the mean permittivity, as fast electrons would see it at small angles, moved up by 0.80 eV to HSE06's gap, smoothed by 0.1 eV.

| Peak (eV) | −Im(1/ε) | ε₁ there | ε₂ there |
| --- | --- | --- | --- |
| 16.40 | 1.07 | 0.17 | 0.90 |
| 22.58 | 2.90 | 0.10 | 0.31 |

A free-standing film of thickness d passes the share |(1 − r²) e^(iδ) / (1 − r² e^(2iδ))|² of the light, with r = (√ε − 1)/(√ε + 1) and δ = 2π √ε d/λ. The table gives it in %, for the mean permittivity.

| Wavelength (nm) | 50 nm | 200 nm | 1000 nm |
| --- | --- | --- | --- |
| 193 | 60.9 | 40.3 | 2.4 |
| 248 | 32.1 | 1.6 | 0.0 |
| 355 | 64.4 | 75.3 | 68.1 |
| 405 | 66.3 | 96.9 | 68.4 |
| 486 | 70.7 | 68.9 | 85.9 |
| 589 | 76.2 | 80.3 | 74.8 |
| 656 | 79.3 | 93.5 | 74.9 |
| 1064 | 90.2 | 77.9 | 71.5 |
| 1550 | 95.0 | 71.3 | 75.5 |
| 2500 | 98.0 | 79.8 | 71.7 |

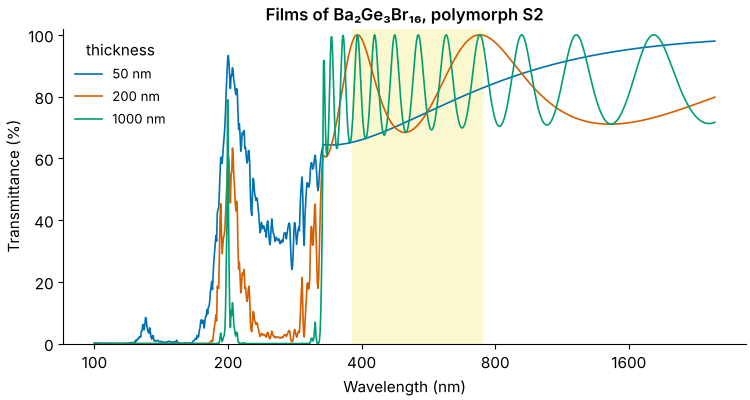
The transmittance of free-standing films of fine grains, with their interference fringes, moved up by 0.80 eV to HSE06's gap. Yellow marks the visible range.

#### Refractive index

Under the gap the principal indices are the roots of the tensor's eigenvalues, and the birefringence is the greatest less the least. The lattice's part, which lowers the index in the infrared, is left out.

| Wavelength (nm) | Least | Middle | Greatest | Mean | Birefringence |
| --- | --- | --- | --- | --- | --- |
| 355 | 1.979 | 2.023 | 2.046 | 2.016 | 0.067 |
| 405 | 1.924 | 1.945 | 1.962 | 1.944 | 0.038 |
| 486 | 1.883 | 1.894 | 1.908 | 1.895 | 0.025 |
| 589 | 1.857 | 1.865 | 1.877 | 1.866 | 0.020 |
| 656 | 1.847 | 1.854 | 1.866 | 1.856 | 0.018 |
| 1064 | 1.824 | 1.828 | 1.839 | 1.831 | 0.015 |
| 1550 | 1.818 | 1.821 | 1.832 | 1.823 | 0.014 |
| 2500 | 1.814 | 1.817 | 1.827 | 1.819 | 0.014 |
| 5000 | 1.812 | 1.815 | 1.825 | 1.817 | 0.013 |

The Abbe number is (n₅₈₉ − 1)/(n₄₈₆ − n₆₅₆) = 0.8664/0.03912 = 22. Infrared phonons and excitons, which are missing, would both lower it.

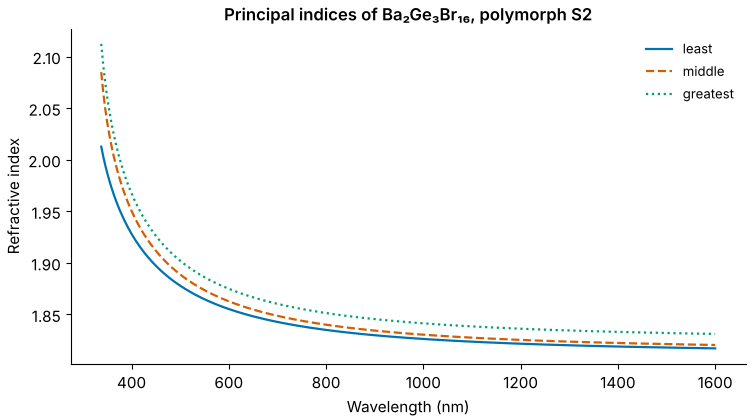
The three principal refractive indices where the crystal doesn't absorb by direct transitions, moved up by 0.80 eV to HSE06's gap. The lattice's part is left out.

Up to 2.83 eV the mean permittivity fits Sellmeier's form n² = 2.1897 + 1.1117 λ²/(λ² − 0.04882), with λ in µm, and misses by 3.2e-04 as a root mean square. From it come the group index, n − λ dn/dλ, and the dispersion of the group velocity, λ³/(2πc²) d²n/dλ². The lattice's part, which turns the dispersion negative in the infrared, is left out.

| Wavelength (nm) | Index | Group index | Dispersion (fs²/mm) |
| --- | --- | --- | --- |
| 486 | 1.895 | 2.088 | 654 |
| 589 | 1.866 | 1.980 | 426 |
| 656 | 1.856 | 1.942 | 348 |
| 1064 | 1.831 | 1.859 | 171 |
| 1550 | 1.823 | 1.836 | 109 |
| 2500 | 1.819 | 1.824 | 65 |

#### Excitons

The gap is indirect, so this is the exciton between the two band edges, and not the one that light makes directly. The band structure's run gave the edges' curvatures along x, y and z, as inverse masses in units of the free electron's: 0.247, 0.005, 0.026 for holes and 0.861, 0.819, 0.567 for electrons. Their means are 0.093 and 0.749, so the reduced mass is μ = 1/(0.093 + 0.749) = 1.188. With the electronic permittivity ε = 3.30, the hydrogen model binds an exciton by 13.606 eV × μ/ε² = 1483 meV, at a radius of 0.529 Å × ε/μ = 1.5 Å. That radius is under 8 Å, the least at which the model is trusted here, so the number only says that the exciton is tightly bound.

#### As a solar absorber

A film of thickness d with a mirror behind it absorbs the share 1 − exp(−2αd) of each energy in the standard spectrum AM1.5G (ASTM G173, 1000 W/m²), which gives its short-circuit current J. Its dark current is taken as the emission of a perfect absorber with its gap of 3.7521 eV, without spin–orbit coupling, at 300 K: J₀ = 2πq (kT)³ (x² + 2x + 2) exp(−x)/(h³c²) = 5.42e-57 mA/cm², with q the electron's charge and x the gap over kT. So a weak edge lowers the current, and isn't allowed to raise the open-circuit voltage, V = kT ln(J/J₀ + 1)/q. The efficiency is the greatest power on the diode's curve, J × V × the fill factor, over the sunlight's. All the sunlight above the gap would give 0.1 mA/cm² and 0.4%, which is Shockley and Queisser's limit. Defects, reflection and transport are left out.

| Thickness (nm) | J (mA/cm²) | Share of the light above the gap (%) | V (V) | Fill factor | Efficiency (%) |
| --- | --- | --- | --- | --- | --- |
| 50 | 0.02 | 19 | 3.253 | 0.954 | 0.1 |
| 100 | 0.04 | 32 | 3.266 | 0.954 | 0.1 |
| 200 | 0.06 | 46 | 3.276 | 0.954 | 0.2 |
| 500 | 0.08 | 61 | 3.283 | 0.954 | 0.2 |
| 1000 | 0.09 | 69 | 3.286 | 0.954 | 0.3 |
| 2000 | 0.09 | 74 | 3.288 | 0.954 | 0.3 |
| 5000 | 0.10 | 80 | 3.290 | 0.954 | 0.3 |

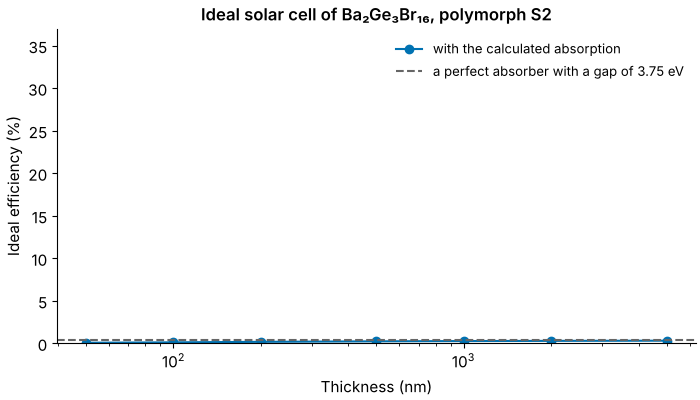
An ideal solar cell's efficiency against the film's thickness, with two passes of the light and a perfect absorber's dark current.

#### Error bars

Each value was found again from the coarser mesh's spectrum, and with the gap raised by its own error bar. Its error bar is the root of the sum of the two changes' squares. That covers the sampling of the Brillouin zone alone, and not along a₂ and a₃, where both meshes have the same count. The last column has each value with r²SCAN+rVV10's own gap, and so shows how much it hangs on the functional. Neither covers excitons, local fields or the lattice's motion.

|  | Finer mesh | Coarser mesh | Gap raised by its error bar | ± | With no shift |
| --- | --- | --- | --- | --- | --- |
| Mean electronic permittivity after the shift | 3.301 | 3.288 | 3.301 | 0.013 | 3.542 |
| Least principal permittivity | 3.282 | 3.272 | 3.281 | 0.009 | 3.514 |
| Greatest principal permittivity | 3.330 | 3.313 | 3.330 | 0.017 | 3.578 |
| Mean index at 589 nm | 1.8664 | 1.8625 | 1.8662 | 0.0039 | 1.9609 |
| Birefringence at 589 nm without local fields | 0.0200 | 0.0175 | 0.0200 | 0.0025 | 0.0334 |
| Abbe number | 22.1 | 22.2 | 22.2 | 0.0 | 12.8 |
| Energy at which absorption first reaches 1 per µm (eV) | 3.813 | 3.818 | 3.815 | 0.005 | 3.018 |
| Absorption 0.5 eV above the least direct gap (1/µm) | 12.92 | 11.38 | 12.99 | 1.54 | 10.27 |
| Absorption 1 eV above the least direct gap (1/µm) | 18.28 | 17.85 | 18.34 | 0.44 | 14.92 |
| Ideal solar efficiency of a 500 nm film (%) | 0.24 | 0.23 | 0.24 | 0.01 | 4.32 |
| Ideal solar efficiency of a 2 µm film (%) | 0.29 | 0.29 | 0.29 | 0.01 | 4.69 |
| Solar limit of a perfect absorber with the same gap (%) | 0.40 | 0.40 | 0.39 | 0.00 | 5.22 |
| Reflectance at 589 nm (%) | 9.14 | 9.08 | 9.13 | 0.06 | 10.53 |

The error bar of HSE06's gaps is the 0.0016 eV between its two meshes, and covers the mesh alone.

#### Limits

The shift rests on HSE06. Another hybrid can give another gap, which the error bars don't cover.

The exciton's radius is too small for the hydrogen model, so its binding is only a rough size.

Local fields differ between the axes, so they can change the birefringence by far more than its error bar here. A self-consistent response to a field includes them, and this spectrum doesn't.



Further known sources of error: the limited number of empty bands; the electrons' incomplete convergence.

## Carrier masses of Ba2Ge3Br16 (S2)

The bands are VASP's, in r²SCAN, with a Hubbard U where the polymorph has one.

The values are those of state S2, which stands for the polymorph.

### The bands

The cell, in Å, is the one relaxed in r²SCAN+rVV10, with 42 atoms. Tensors below are in its Cartesian frame, directions in square brackets are the nearest short multiples of its vectors, within 8°, and k-points are fractions of its reciprocal vectors.

```
    8.4620     0.0028    -0.0163
   -0.0046     9.8564    -0.0015
   -1.9122    -0.0141    18.5978
```

The density was found in r²SCAN without spin–orbit coupling, in VASP, with plane waves to 500 eV on a 3×3×2 mesh. rVV10, which serves the forces, is left out.

VASP printed these iterations, with the energy, its change and the residuals:

```
       N       E                     dE             d eps       ncg     rms          rms(c)
DAV:   1    -0.668764393574E+03   -0.66876E+03   -0.76361E+00  4800   0.103E+01    0.180E+00
DAV:   2    -0.668731109410E+03    0.33284E-01   -0.70304E-01  6760   0.408E+00    0.114E+00
DAV:   3    -0.668698396932E+03    0.32712E-01   -0.16876E-01  6190   0.147E+00    0.440E-01
DAV:   4    -0.668700876444E+03   -0.24795E-02   -0.31973E-02  6770   0.520E-01    0.275E-01
DAV:   5    -0.668700831639E+03    0.44805E-04   -0.26859E-03  6680   0.202E-01    0.113E-01
DAV:   6    -0.668700761034E+03    0.70605E-04   -0.78164E-04  4900   0.875E-02    0.257E-02
DAV:   7    -0.668700750455E+03    0.10579E-04   -0.12831E-04  3390   0.547E-02    0.164E-02
DAV:   8    -0.668700735071E+03    0.15384E-04   -0.59017E-05  3200   0.503E-02    0.488E-03
DAV:   9    -0.668700736405E+03   -0.13348E-05   -0.36033E-05  3110   0.405E-02
   1 F= -.66870074E+03 E0= -.66870074E+03  d E =-.170567E-15
```

Transport needs the bands' slopes within a few kT of each edge, which a uniform mesh smooths over where a valley is narrow. So the levels were found on a 6×4×4 mesh. No band bends sharply enough near an edge to need a finer spacing there. The mesh has 52 distinct k-points. 49 valence and 6 conduction bands come within 1.2 eV of the edges, and BoltzTraP2 fitted each by a Fourier series that reaches 137 Å in real space. The density, the levels and the fit took 2934 s on 60 CPUs (Intel Xeon).

These are the levels in eV that VASP returned at those k-points, beginning with the nearest to either edge. V1 is the highest valence level and C1 the lowest conduction level.

| k | V3 | V2 | V1 | C1 | C2 | C3 |
| --- | --- | --- | --- | --- | --- | --- |
| (0, 0, 0) | −1.3383 | −1.3095 | −1.1942 | 1.7864 | 1.8619 | 2.0135 |
| (0.333, 0.5, 0.5) | −1.2667 | −1.1747 | −1.1744 | 1.9261 | 1.9276 | 2.0940 |
| (0.333, 0, 0.25) | −1.2451 | −1.2398 | −1.1746 | 1.9070 | 1.9448 | 2.0323 |
| (0.333, −0.25, 0.25) | −1.2577 | −1.1999 | −1.1747 | 1.9246 | 1.9300 | 2.0671 |
| (0.333, 0.25, 0.25) | −1.2577 | −1.2000 | −1.1748 | 1.9246 | 1.9301 | 2.0664 |
| (0.333, 0.5, 0.25) | −1.2676 | −1.1757 | −1.1753 | 1.9267 | 1.9281 | 2.0939 |
| (0.333, 0.5, −0.25) | −1.2677 | −1.1768 | −1.1764 | 1.9274 | 1.9288 | 2.0943 |
| (0.333, −0.25, 0.5) | −1.2557 | −1.1963 | −1.1766 | 1.9228 | 1.9304 | 2.0714 |
| (0.333, 0.25, 0.5) | −1.2556 | −1.1964 | −1.1767 | 1.9227 | 1.9305 | 2.0706 |
| (0.333, 0.5, 0) | −1.2686 | −1.1778 | −1.1774 | 1.9279 | 1.9293 | 2.0942 |
| (0.333, −0.25, 0) | −1.2622 | −1.2019 | −1.1778 | 1.9283 | 1.9300 | 2.0667 |
| (0.333, 0.25, 0) | −1.2622 | −1.2021 | −1.1779 | 1.9276 | 1.9307 | 2.0658 |
| (0.333, 0, 0.5) | −1.2406 | −1.2357 | −1.1782 | 1.9022 | 1.9476 | 2.0387 |
| (0.333, 0, 0) | −1.2496 | −1.2454 | −1.1793 | 1.9115 | 1.9440 | 2.0333 |
| (0.333, 0.25, −0.25) | −1.2602 | −1.1988 | −1.1795 | 1.9256 | 1.9312 | 2.0702 |
| (0.333, −0.25, −0.25) | −1.2603 | −1.1986 | −1.1795 | 1.9260 | 1.9307 | 2.0712 |
| (0.167, 0.5, 0) | −1.3364 | −1.1814 | −1.1809 | 1.8871 | 1.8884 | 2.0654 |
| (0.167, 0.5, −0.25) | −1.3349 | −1.1817 | −1.1813 | 1.8874 | 1.8886 | 2.0657 |
| (0.167, 0.5, 0.25) | −1.3344 | −1.1824 | −1.1820 | 1.8870 | 1.8883 | 2.0648 |
| (0.167, 0.5, 0.5) | −1.3328 | −1.1828 | −1.1824 | 1.8873 | 1.8885 | 2.0651 |
| (0.167, 0.25, 0) | −1.3181 | −1.2138 | −1.1826 | 1.8731 | 1.8814 | 2.0429 |
| (0.167, −0.25, 0) | −1.3178 | −1.2136 | −1.1826 | 1.8733 | 1.8811 | 2.0435 |
| (0.333, 0, −0.25) | −1.2468 | −1.2403 | −1.1828 | 1.9062 | 1.9472 | 2.0405 |
| (0, 0.5, 0) | −1.3296 | −1.1867 | −1.1863 | 1.8656 | 1.8667 | 2.0506 |
| (0, 0, 0.25) | −1.3359 | −1.3094 | −1.2173 | 1.7996 | 1.8584 | 2.0105 |
| (0.167, 0, 0) | −1.2887 | −1.2825 | −1.1867 | 1.8299 | 1.8901 | 2.0172 |
| (0.5, 0.5, 0.5) | −1.2093 | −1.1873 | −1.1867 | 1.9440 | 1.9456 | 2.1087 |
| (0.167, 0.25, −0.25) | −1.3177 | −1.2133 | −1.1870 | 1.8737 | 1.8828 | 2.0475 |
| (0.167, −0.25, −0.25) | −1.3173 | −1.2130 | −1.1870 | 1.8738 | 1.8827 | 2.0480 |
| (0, 0.25, 0) | −1.3241 | −1.2258 | −1.1881 | 1.8421 | 1.8566 | 2.0353 |
| (0, 0.5, 0.25) | −1.3267 | −1.1891 | −1.1888 | 1.8660 | 1.8671 | 2.0507 |
| (0.167, 0.25, 0.25) | −1.3179 | −1.2124 | −1.1889 | 1.8778 | 1.8798 | 2.0385 |
| (0.167, −0.25, 0.25) | −1.3176 | −1.2123 | −1.1889 | 1.8781 | 1.8794 | 2.0389 |
| (0.5, 0.5, 0.25) | −1.2106 | −1.1896 | −1.1890 | 1.9456 | 1.9471 | 2.1085 |
| (0.5, 0.25, 0.5) | −1.2259 | −1.1914 | −1.1896 | 1.9477 | 1.9501 | 2.0868 |
| (0.5, 0, 0.5) | −1.2468 | −1.1933 | −1.1908 | 1.9516 | 1.9538 | 2.0659 |
| (0, 0.5, 0.5) | −1.3239 | −1.1916 | −1.1912 | 1.8665 | 1.8676 | 2.0507 |
| (0.5, 0.5, 0) | −1.2121 | −1.1919 | −1.1913 | 1.9472 | 1.9486 | 2.1084 |
| (0.5, 0.25, 0.25) | −1.2264 | −1.1943 | −1.1935 | 1.9495 | 1.9523 | 2.0861 |
| (0.5, 0.25, −0.25) | −1.2270 | −1.1941 | −1.1935 | 1.9493 | 1.9526 | 2.0861 |
| (0.167, 0.25, 0.5) | −1.3172 | −1.2103 | −1.1949 | 1.8777 | 1.8820 | 2.0415 |
| (0.167, −0.25, 0.5) | −1.3169 | −1.2101 | −1.1949 | 1.8775 | 1.8821 | 2.0416 |
| (0.5, 0, 0.25) | −1.2478 | −1.1977 | −1.1965 | 1.9538 | 1.9572 | 2.0644 |
| (0.5, 0.25, 0) | −1.2285 | −1.1976 | −1.1968 | 1.9513 | 1.9547 | 2.0854 |
| (0.167, 0, −0.25) | −1.2871 | −1.2839 | −1.1970 | 1.8321 | 1.8905 | 2.0256 |
| (0.167, 0, 0.25) | −1.2870 | −1.2840 | −1.1976 | 1.8402 | 1.8864 | 2.0100 |
| (0, 0.25, 0.25) | −1.3247 | −1.2244 | −1.1997 | 1.8477 | 1.8569 | 2.0308 |
| (0, 0.25, −0.25) | −1.3248 | −1.2244 | −1.1997 | 1.8478 | 1.8568 | 2.0311 |
| (0.5, 0, 0) | −1.2491 | −1.2025 | −1.2020 | 1.9564 | 1.9605 | 2.0628 |
| (0, 0, 0.5) | −1.3330 | −1.3092 | −1.2438 | 1.8163 | 1.8519 | 2.0071 |
| (0.167, 0, 0.5) | −1.2875 | −1.2805 | −1.2100 | 1.8427 | 1.8866 | 2.0167 |
| (0, 0.25, 0.5) | −1.3254 | −1.2208 | −1.2141 | 1.8526 | 1.8581 | 2.0269 |

BoltzTraP2 returned −1.1734 eV for the valence band's top and 1.7864 eV for the conduction band's bottom. Their difference is a gap of 2.960 eV, against 2.947 eV in the run that relaxed the cell, which had rVV10 and other settings. A semilocal gap is too narrow, and a hybrid functional widens it by mixing in exact exchange. In separate runs in our DFT code, the dielectric-dependent hybrid of r²SCAN made this state's gap 2.160 eV wider than r²SCAN did, so for transport the two sides were moved that much further apart. That matters only for carriers that heat excites across it, and leaves the masses as they are.

A series can swing between its points, so 40 further k-points beside the edges were calculated and kept out of the fit:

| k | V1 calculated | V1 fitted | C1 calculated | C1 fitted |
| --- | --- | --- | --- | --- |
| (0.012, −0.007, 0.011) | −1.1942 | −1.1943 | 1.7867 | 1.7868 |
| (0.009, 0.039, −0.028) | −1.1943 | −1.1947 | 1.7885 | 1.7891 |
| (−0.032, 0.024, 0.071) | −1.1956 | −1.1961 | 1.7896 | 1.7901 |
| (−0.059, 0.102, −0.057) | −1.1935 | −1.1947 | 1.8055 | 1.8082 |
| (0.012, −0.007, 0.261) | −1.2192 | −1.2190 | 1.8013 | 1.8013 |
| (0.009, 0.039, 0.222) | −1.2127 | −1.2128 | 1.7992 | 1.7997 |
| (−0.032, 0.024, 0.321) | −1.2258 | −1.2258 | 1.8068 | 1.8072 |
| (−0.059, 0.102, 0.193) | −1.2025 | −1.2038 | 1.8096 | 1.8118 |
| (0.012, −0.007, −0.489) | −1.2435 | −1.2434 | 1.8164 | 1.8164 |
| (0.009, 0.039, 0.472) | −1.2422 | −1.2416 | 1.8176 | 1.8173 |
| (−0.032, 0.024, −0.429) | −1.2395 | −1.2389 | 1.8167 | 1.8165 |
| (−0.059, 0.102, 0.443) | −1.2298 | −1.2286 | 1.8271 | 1.8266 |
| (0.178, −0.007, 0.011) | −1.1858 | −1.1854 | 1.8358 | 1.8356 |
| (0.175, 0.039, −0.028) | −1.1860 | −1.1857 | 1.8349 | 1.8350 |
| (0.135, 0.024, 0.071) | −1.1907 | −1.1915 | 1.8189 | 1.8197 |
| (0.108, 0.102, −0.057) | −1.1901 | −1.1914 | 1.8166 | 1.8191 |
| (0.178, −0.007, −0.239) | −1.1946 | −1.1942 | 1.8366 | 1.8363 |
| (0.175, 0.039, −0.278) | −1.1972 | −1.1970 | 1.8380 | 1.8381 |
| (0.135, 0.024, −0.179) | −1.1957 | −1.1966 | 1.8181 | 1.8187 |
| (0.108, 0.102, −0.307) | −1.2087 | −1.2094 | 1.8264 | 1.8280 |
| (0.345, −0.007, 0.261) | −1.1745 | −1.1754 | 1.9111 | 1.9116 |
| (0.342, 0.039, 0.222) | −1.1748 | −1.1757 | 1.9118 | 1.9122 |
| (0.301, 0.024, 0.321) | −1.1766 | −1.1755 | 1.8936 | 1.8927 |
| (0.274, 0.102, 0.193) | −1.1777 | −1.1763 | 1.8909 | 1.8902 |
| (0.345, 0.243, 0.261) | −1.1749 | −1.1757 | 1.9270 | 1.9270 |
| (0.342, 0.289, 0.222) | −1.1750 | −1.1756 | 1.9272 | 1.9288 |
| (0.301, 0.274, 0.321) | −1.1757 | −1.1743 | 1.9166 | 1.9171 |
| (0.274, 0.352, 0.193) | −1.1759 | −1.1746 | 1.9088 | 1.9124 |
| (0.345, 0.493, 0.261) | −1.1754 | −1.1760 | 1.9290 | 1.9290 |
| (0.342, −0.461, 0.222) | −1.1751 | −1.1762 | 1.9277 | 1.9288 |
| (0.301, −0.476, 0.321) | −1.1745 | −1.1738 | 1.9188 | 1.9196 |
| (0.274, −0.398, 0.193) | −1.1755 | −1.1746 | 1.9095 | 1.9131 |
| (0.345, 0.493, −0.489) | −1.1746 | −1.1752 | 1.9284 | 1.9284 |
| (0.342, −0.461, 0.472) | −1.1742 | −1.1749 | 1.9272 | 1.9279 |
| (0.301, −0.476, −0.429) | −1.1748 | −1.1739 | 1.9192 | 1.9196 |
| (0.274, −0.398, 0.443) | −1.1758 | −1.1747 | 1.9098 | 1.9132 |
| (0.345, −0.257, 0.261) | −1.1747 | −1.1755 | 1.9275 | 1.9277 |
| (0.342, −0.211, 0.222) | −1.1749 | −1.1758 | 1.9249 | 1.9249 |
| (0.301, −0.226, 0.321) | −1.1760 | −1.1747 | 1.9134 | 1.9132 |
| (0.274, −0.148, 0.193) | −1.1775 | −1.1761 | 1.8967 | 1.8965 |

Over all the bands, weighted by how near each level is to its edge, the root mean square miss is 2.8 meV. The series overshoots the calculated edges by 1 meV at most.

### Valleys and band edges

A valley is a minimum of a band's distance from the gap. Minima with a barrier of under 15 meV between them count as one valley, which is placed at a point of symmetry if it holds one, and its depth is that of its lowest point. These lie within 0.3 eV of their edge. Copies are those that symmetry makes, less any that are joined in that way, and more copies or bands hold more carriers at the same energy.

| Carriers | k | Depth (eV) | Copies | Bands |
| --- | --- | --- | --- | --- |
| holes | (0, 0.5, 0) | 0.000 | 1 | 2 |
| holes | (0.5, 0.5, 0.5) | 0.036 | 1 | 2 |
| holes | (0.5, 0, 0) | 0.157 | 1 | 2 |
| holes | (0, 0, 0.5) | 0.233 | 1 | 1 |
| holes | (0, 0, 0.5) | 0.277 | 1 | 1 |
| holes | (0.5, 0, 0) | 0.279 | 1 | 1 |
| electrons | (0, 0, 0) | 0.000 | 1 | 1 |
| electrons | (0, 0, 0.5) | 0.065 | 1 | 1 |
| electrons | (0, 0, 0.5) | 0.221 | 1 | 1 |
| electrons | (0, 0.5, 0) | 0.259 | 1 | 1 |
| electrons | (0, 0, 0.5) | 0.283 | 1 | 1 |

The highest valence band is 0.07 eV wide among the calculated points, and the lowest conduction band 0.17 eV.

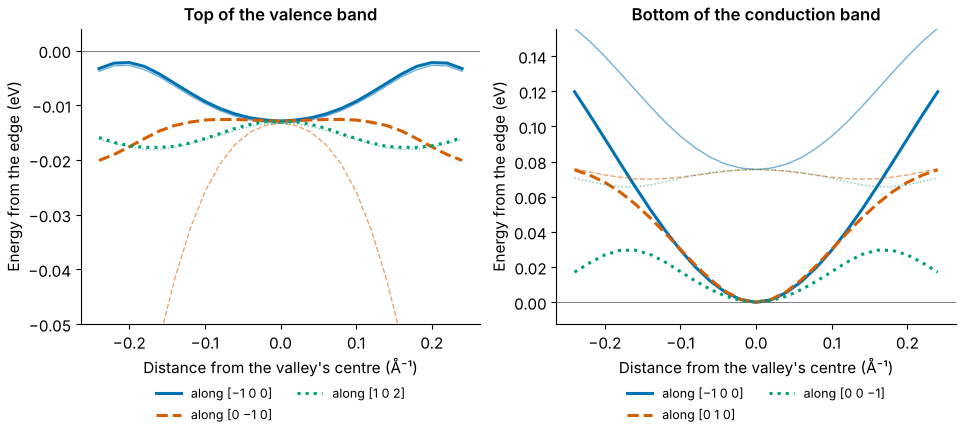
The interpolated bands of Ba2Ge3Br16 (S2) near each edge, in r²SCAN, along the three principal axes of that side's conductivity. Thick lines are the band at the edge, and thin ones any of the next three that come into view. The two panels have their own scales.

The band at the holes' edge, in eV from that edge, through k = (0, 0.5, 0):

| Distance (Å⁻¹) | Along [−1 0 0] | Along [0 −1 0] | Along [1 0 2] |
| --- | --- | --- | --- |
| −0.24 | −0.0033 | −0.0201 | −0.0159 |
| −0.22 | −0.0023 | −0.0190 | −0.0168 |
| −0.20 | −0.0022 | −0.0176 | −0.0174 |
| −0.18 | −0.0029 | −0.0161 | −0.0177 |
| −0.16 | −0.0043 | −0.0147 | −0.0177 |
| −0.14 | −0.0060 | −0.0137 | −0.0175 |
| −0.12 | −0.0077 | −0.0131 | −0.0169 |
| −0.10 | −0.0093 | −0.0127 | −0.0161 |
| −0.08 | −0.0106 | −0.0126 | −0.0152 |
| −0.06 | −0.0116 | −0.0126 | −0.0142 |
| −0.04 | −0.0123 | −0.0127 | −0.0135 |
| −0.02 | −0.0127 | −0.0128 | −0.0130 |
| 0.00 | −0.0129 | −0.0129 | −0.0129 |
| 0.02 | −0.0127 | −0.0128 | −0.0130 |
| 0.04 | −0.0123 | −0.0127 | −0.0135 |
| 0.06 | −0.0116 | −0.0126 | −0.0142 |
| 0.08 | −0.0106 | −0.0126 | −0.0152 |
| 0.10 | −0.0093 | −0.0127 | −0.0161 |
| 0.12 | −0.0077 | −0.0131 | −0.0169 |
| 0.14 | −0.0060 | −0.0137 | −0.0175 |
| 0.16 | −0.0043 | −0.0147 | −0.0177 |
| 0.18 | −0.0029 | −0.0161 | −0.0177 |
| 0.20 | −0.0022 | −0.0176 | −0.0174 |
| 0.22 | −0.0023 | −0.0190 | −0.0168 |
| 0.24 | −0.0033 | −0.0201 | −0.0159 |

Its rise is its mean move away from the gap at ±0.04 Å⁻¹, and a parabola has m/mₑ = 3.81 eV Å² × k² over that rise. These masses are the fitted series' at this one point, and the next section's average over all the warm carriers. A rise that is smaller than the fit's miss of 2.8 meV gives only a rough one.

| Along | Rise (meV) | Mass (mₑ) |
| --- | --- | --- |
| [−1 0 0] | −0.60 | bends towards the gap |
| [0 −1 0] | −0.20 | flat |
| [1 0 2] | 0.60 | 10 |

The band at the electrons' edge, in eV from that edge, through k = (0, 0, 0):

| Distance (Å⁻¹) | Along [−1 0 0] | Along [0 1 0] | Along [0 0 −1] |
| --- | --- | --- | --- |
| −0.24 | 0.1197 | 0.0753 | 0.0171 |
| −0.22 | 0.1066 | 0.0723 | 0.0224 |
| −0.20 | 0.0930 | 0.0682 | 0.0269 |
| −0.18 | 0.0793 | 0.0627 | 0.0295 |
| −0.16 | 0.0658 | 0.0559 | 0.0296 |
| −0.14 | 0.0528 | 0.0480 | 0.0272 |
| −0.12 | 0.0407 | 0.0393 | 0.0228 |
| −0.10 | 0.0296 | 0.0301 | 0.0174 |
| −0.08 | 0.0199 | 0.0210 | 0.0120 |
| −0.06 | 0.0118 | 0.0128 | 0.0072 |
| −0.04 | 0.0055 | 0.0060 | 0.0034 |
| −0.02 | 0.0014 | 0.0016 | 0.0009 |
| 0.00 | 0.0000 | 0.0000 | 0.0000 |
| 0.02 | 0.0014 | 0.0016 | 0.0009 |
| 0.04 | 0.0055 | 0.0060 | 0.0034 |
| 0.06 | 0.0118 | 0.0128 | 0.0072 |
| 0.08 | 0.0199 | 0.0210 | 0.0120 |
| 0.10 | 0.0296 | 0.0301 | 0.0174 |
| 0.12 | 0.0407 | 0.0393 | 0.0228 |
| 0.14 | 0.0528 | 0.0480 | 0.0272 |
| 0.16 | 0.0658 | 0.0559 | 0.0296 |
| 0.18 | 0.0793 | 0.0627 | 0.0295 |
| 0.20 | 0.0930 | 0.0682 | 0.0269 |
| 0.22 | 0.1066 | 0.0723 | 0.0224 |
| 0.24 | 0.1197 | 0.0753 | 0.0171 |

Its rises and masses are found in the same way.

| Along | Rise (meV) | Mass (mₑ) |
| --- | --- | --- |
| [−1 0 0] | 5.50 | 1.1 |
| [0 1 0] | 6.00 | 1.0 |
| [0 0 −1] | 3.40 | 1.8 |

### Effective masses

The mass that counts for conduction averages over every valley and band that the carriers occupy. With one time τ between collisions, σ = ne²τ/m, so the calculated σ/τ and n give the tensor 1/m without any knowledge of τ.

For holes at 300 K, BoltzTraP2 returned these densities and conductivities, with σ/τ in 10¹⁶ S/(m s):

| Fermi level into the band (eV) | Holes per cm³ | xx | xy | xz | yy | yz | zz |
| --- | --- | --- | --- | --- | --- | --- | --- |
| −0.300 | 1.22×10¹⁶ | 0.0038 | 0.0000 | −0.0001 | 0.0028 | 0.0000 | 0.0006 |
| −0.280 | 2.65×10¹⁶ | 0.0083 | 0.0000 | −0.0003 | 0.0061 | 0.0000 | 0.0013 |
| −0.260 | 5.74×10¹⁶ | 0.0180 | 0.0000 | −0.0006 | 0.0132 | 0.0000 | 0.0029 |
| −0.240 | 1.24×10¹⁷ | 0.0391 | 0.0000 | −0.0013 | 0.0286 | 0.0000 | 0.0063 |
| −0.220 | 2.70×10¹⁷ | 0.0847 | −0.0001 | −0.0029 | 0.0619 | 0.0000 | 0.0136 |
| −0.200 | 5.84×10¹⁷ | 0.1835 | −0.0002 | −0.0062 | 0.1342 | 0.0000 | 0.0295 |
| −0.180 | 1.27×10¹⁸ | 0.3977 | −0.0004 | −0.0134 | 0.2907 | −0.0001 | 0.0638 |
| −0.160 | 2.74×10¹⁸ | 0.8613 | −0.0008 | −0.0291 | 0.6297 | −0.0002 | 0.1382 |
| −0.140 | 5.94×10¹⁸ | 1.8637 | −0.0017 | −0.0628 | 1.3631 | −0.0004 | 0.2990 |
| −0.120 | 1.28×10¹⁹ | 4.0248 | −0.0036 | −0.1353 | 2.9454 | −0.0008 | 0.6453 |
| −0.100 | 2.76×10¹⁹ | 8.6550 | −0.0079 | −0.2894 | 6.3416 | −0.0016 | 1.3857 |
| −0.080 | 5.90×10¹⁹ | 18.4448 | −0.0168 | −0.6099 | 13.5492 | −0.0035 | 2.9442 |

Between those rows, the 1.0×10¹⁷ holes per cm³ of a net doping of 10¹⁷ have this σ/τ, in the same unit:

```
    0.031403    -0.000028    -0.001061
   -0.000028     0.022956    -0.000006
   -0.001061    -0.000006     0.005040
```

Dividing by ne²/mₑ = 0.2818, also in that unit, gives 1/m in 1/mₑ:

```
    0.11144    -0.00010    -0.00376
   -0.00010     0.08146    -0.00002
   -0.00376    -0.00002     0.01789
```

Its principal masses are 9.0 along [1 0 0], 12 along [0 1 0] and over 30 along [1 0 2]. The conductivity mass of grains side by side is their harmonic mean, 14.2 mₑ. The Fermi level lies 0.246 eV from the edge, inside the gap, where one parabolic band of free electrons would hold 1.87×10¹⁵ per cm³. The density-of-states mass is therefore (1.00×10¹⁷/1.87×10¹⁵)^(2/3) = 14.2 mₑ.

With four different tenths of the k-points left out of the fit, though never the two at the edges, the conductivity mass is 14.30, 14.42, 14.09 and 14.51. Its largest change, 0.28 mₑ, is taken as the error from the sampling.

For electrons at 300 K, BoltzTraP2 returned these densities and conductivities, with σ/τ in 10¹⁶ S/(m s):

| Fermi level into the band (eV) | Electrons per cm³ | xx | xy | xz | yy | yz | zz |
| --- | --- | --- | --- | --- | --- | --- | --- |
| −0.230 | 1.27×10¹⁶ | 0.0153 | 0.0000 | 0.0002 | 0.0085 | 0.0000 | 0.0019 |
| −0.210 | 2.75×10¹⁶ | 0.0332 | 0.0000 | 0.0005 | 0.0184 | 0.0000 | 0.0042 |
| −0.190 | 5.96×10¹⁶ | 0.0720 | −0.0001 | 0.0011 | 0.0398 | 0.0000 | 0.0090 |
| −0.170 | 1.29×10¹⁷ | 0.1561 | −0.0001 | 0.0023 | 0.0862 | −0.0001 | 0.0196 |
| −0.150 | 2.80×10¹⁷ | 0.3381 | −0.0002 | 0.0050 | 0.1867 | −0.0002 | 0.0423 |
| −0.130 | 6.06×10¹⁷ | 0.7321 | −0.0005 | 0.0108 | 0.4039 | −0.0004 | 0.0915 |
| −0.110 | 1.31×10¹⁸ | 1.5833 | −0.0011 | 0.0233 | 0.8722 | −0.0009 | 0.1972 |
| −0.090 | 2.84×10¹⁸ | 3.4150 | −0.0024 | 0.0499 | 1.8752 | −0.0020 | 0.4221 |
| −0.070 | 6.10×10¹⁸ | 7.3248 | −0.0051 | 0.1057 | 3.9945 | −0.0043 | 0.8910 |
| −0.050 | 1.30×10¹⁹ | 15.5320 | −0.0106 | 0.2178 | 8.3477 | −0.0089 | 1.8266 |
| −0.030 | 2.74×10¹⁹ | 32.2129 | −0.0214 | 0.4264 | 16.8050 | −0.0177 | 3.5380 |
| −0.010 | 5.61×10¹⁹ | 64.2636 | −0.0399 | 0.7625 | 31.6412 | −0.0326 | 6.1970 |

Between those rows, the 1.0×10¹⁷ electrons per cm³ of a net doping of 10¹⁷ have this σ/τ, in the same unit:

```
    0.120783    -0.000085     0.001786
   -0.000085     0.066711    -0.000072
    0.001786    -0.000072     0.015134
```

Dividing by ne²/mₑ = 0.2818, also in that unit, gives 1/m in 1/mₑ:

```
    0.42862    -0.00030     0.00634
   -0.00030     0.23674    -0.00025
    0.00634    -0.00025     0.05371
```

Its principal masses are 2.3 along [1 0 0], 4.2 along [0 1 0] and 19 along [0 0 1]. The conductivity mass of grains side by side is their harmonic mean, 4.17 mₑ. The Fermi level lies 0.177 eV from the edge, inside the gap, where one parabolic band of free electrons would hold 2.71×10¹⁶ per cm³. The density-of-states mass is therefore (1.00×10¹⁷/2.71×10¹⁶)^(2/3) = 2.39 mₑ.

With four different tenths of the k-points left out of the fit, though never the two at the edges, the conductivity mass is 4.185, 4.189, 4.170 and 4.201. Its largest change, 0.029 mₑ, is taken as the error from the sampling. BoltzTraP2's four fits and sums, for both carriers, took 35 s on 4 CPUs (AMD EPYC).

Hotter carriers reach further from the edge, where a band is no longer a parabola and other valleys begin:

| Carriers | T (K) | Lightest | Middle | Heaviest | Conductivity mass | Density-of-states mass |
| --- | --- | --- | --- | --- | --- | --- |
| holes | 300 | 8.96 | 12.3 | over 30 | 14.2 | 14.2 |
| holes | 600 | 9.40 | 15.7 | over 30 | 16.7 | 9.57 |
| holes | 900 | 11.1 | 20.5 | over 30 | 20.6 | 7.74 |
| electrons | 300 | 2.33 | 4.22 | 18.7 | 4.17 | 2.39 |
| electrons | 600 | 4.21 | 13.1 | over 30 | 9.19 | 3.09 |
| electrons | 900 | 6.57 | 23.8 | over 30 | 15.0 | 3.23 |

### The undoped crystal

A band holds carriers as N = 2(m kT/2πħ²)^(3/2) levels at its edge would, with m the density-of-states mass above. Heat then excites nᵢ = √(N_c N_v) exp(−E_g/2kT) of each kind. The gap is 2.960 + 2.160 = 5.120 eV, with the correction from the dielectric-dependent hybrid of r²SCAN, and is kept at its value for atoms at rest. Hybrids differ in how much exact exchange they mix in, and so in the gap. In the calculation of this polymorph's optics, HSE06 widens it by 3.752 − 2.950 = 0.802 eV. That would multiply nᵢ at 300 K by exp((2.160 − 0.802) eV/2kT), which is about 2.6×10¹¹, and shows how uncertain nᵢ is.

| T (K) | N_c (per cm³) | N_v (per cm³) | E_g/2kT | nᵢ (per cm³) | Fermi level above the valence top (eV) |
| --- | --- | --- | --- | --- | --- |
| 300 | 9.28×10¹⁹ | 1.34×10²¹ | 99.02 | 3.49×10⁻²³ | 2.594 |
| 600 | 3.85×10²⁰ | 2.10×10²¹ | 49.51 | 0.283 | 2.604 |
| 900 | 7.56×10²⁰ | 2.81×10²¹ | 33.01 | 6.74×10⁶ | 2.611 |

### Limits

A mass's error bar is its largest change when a tenth of the k-points is left out of the fit. That covers the sampling alone, and not the functional or the model. Two of the holes' bands meet within 0.1 eV of the edge. The series rounds such a crossing, which can move the mass by more than its error bar. Two of the electrons' bands meet within 0.1 eV of the edge. The series rounds such a crossing, which can move the mass by more than its error bar. Spin–orbit coupling is left out of S2, though heavy elements make up much of a band edge in the run that relaxed the cell, so that side's mass is uncertain. No Boltzmann mobility is given for holes. The holes' conductivity mass is over 3 electron masses, so they would go only about an atomic spacing between collisions, and band transport doesn't describe them. No Boltzmann mobility is given for electrons. The electrons' conductivity mass is over 3 electron masses, so they would go only about an atomic spacing between collisions, and band transport doesn't describe them. Whether the crystal can be doped is a question for its defects.
